# Simulated properties of BaTi4Ge8, polymorph S3

BaTi4Ge8 is treated as an alloy, with no charges. A structure search gave the polymorphs and their orderings their names. “The learned potential” is the interatomic potential of that search. PET-MAD and PET-OMat are open learned potentials, and are named wherever they're used. These logs supplement a report on the compound, whose other calculations supply the inputs that aren't derived here.

S3, an ordered state, as relaxed in r²SCAN+rVV10 with no U, in fractional coordinates:
Imm2; a 3.682, b 7.317, c 35.685, α 90.0, β 90.0, γ 90.0
Ba 2b 0.000 0.500 0.741
Ba 2a 0.000 0.000 0.712
Ti 2a 0.500 0.500 0.598
Ti 2b 0.500 0.000 0.906
Ti 4d 0.000 0.745 0.844
Ti 4d 0.500 0.252 0.984
Ti 2b 0.500 0.000 0.600
Ti 2a 0.500 0.500 0.901
Ge 4d 0.000 0.746 0.621
Ge 4d 0.000 0.251 0.916
Ge 4d 0.500 0.783 0.785
Ge 4d 0.500 0.319 0.667
Ge 2b 0.500 0.000 0.836
Ge 2a 0.000 0.000 0.966
Ge 4d 0.500 0.751 0.542
Ge 2b 0.000 0.500 0.541
Ge 2a 0.500 0.500 0.827
Ge 2b 0.000 0.500 0.965
Ge 2a 0.000 0.000 0.542
Ba has 8 neighbours at 3.18–3.79 Å (uncounted ones from 3.47); Ti has 12 to 14 neighbours at 2.52–4.11 Å (uncounted ones from 3.34); Ge has 7 to 9 neighbours at 2.43–3.74 Å (uncounted ones from 3.18).

A calculation below may use another cell or other axes, or relax the structure again.

## Charges and bonding of BaTi4Ge8 in polymorph S3

It is one ordered structure, in space group Imm2.

Bader's analysis divides space at the surfaces across which the electron density has no gradient, so that each nucleus has a basin. The basins were found in the density of all electrons, rebuilt from the projector-augmented waves, with the weights of Yu and Trinkle in critic2. The smooth valence density was then added up in them, since a grid can't resolve the cusps at the nuclei.

The cell has 26 atoms, and these vectors in Å, which fix the axes x, y and z and all fractional coordinates: a₁ = (-3.6822, 0.0000, 0.0000); a₂ = (0.0000, 7.3167, 0.0000); a₃ = (1.8411, -3.6583, -17.8424). The density is that of r²SCAN+rVV10 in VASP at 600 eV, on a 9×5×2 mesh of k-points, and is tabulated on a grid of 54×108×270 points.

```
       N       E                     dE             d eps       ncg     rms          rms(c)
DAV:   1    -0.404020023431E+03   -0.40402E+03   -0.14330E+01 28216   0.317E+01    0.752E+00
DAV:   2    -0.416853018946E+03   -0.12833E+02   -0.45754E+01 29712   0.573E+01    0.271E+01
DAV:   3    -0.402168186141E+03    0.14685E+02   -0.58109E+01 29912   0.420E+01    0.819E+00
DAV:   4    -0.401786236750E+03    0.38195E+00   -0.58807E+00 30144   0.164E+01    0.391E+00
DAV:   5    -0.401816075232E+03   -0.29838E-01   -0.13835E+00 30072   0.857E+00    0.285E+00
DAV:   6    -0.401763845488E+03    0.52230E-01   -0.52478E-01 32080   0.568E+00    0.215E+00
DAV:   7    -0.401740779799E+03    0.23066E-01   -0.29510E-01 30864   0.437E+00    0.144E+00
DAV:   8    -0.401742227580E+03   -0.14478E-02   -0.98647E-02 29368   0.308E+00    0.939E-01
DAV:   9    -0.401750298338E+03   -0.80708E-02   -0.39062E-02 30792   0.278E+00    0.663E-01
DAV:  10    -0.401749079882E+03    0.12185E-02   -0.45095E-02 33376   0.190E+00    0.330E-01
DAV:  11    -0.401748964870E+03    0.11501E-03   -0.16846E-02 30656   0.132E+00    0.219E-01
DAV:  12    -0.401748721189E+03    0.24368E-03   -0.41418E-03 28584   0.720E-01    0.155E-01
DAV:  13    -0.401748753864E+03   -0.32676E-04   -0.18762E-03 34080   0.317E-01    0.129E-01
DAV:  14    -0.401748748144E+03    0.57202E-05   -0.46182E-04 27856   0.262E-01    0.792E-02
DAV:  15    -0.401748689696E+03    0.58449E-04   -0.47399E-04 25432   0.454E-01    0.186E-02
DAV:  16    -0.401748709842E+03   -0.20146E-04   -0.23418E-04 29040   0.128E-01    0.213E-02
DAV:  17    -0.401748711969E+03   -0.21267E-05   -0.28820E-05 15584   0.544E-02
   1 F= -.40174871E+03 E0= -.40172286E+03  d E =-.516991E-01
```

This is critic2's table, with the atoms in order of atomic number. Volumes are in bohr³, each of 0.14818 Å³. The last column has the valence electrons in each basin, and the columns cp, ncp and mult, which label the sites, aren't used. Nor are Pop and Lap, the sums of the whole density and its Laplacian, which the cusps spoil.

```
* Integrated atomic properties
# Integrable properties 1 to 4
# Id   cp   ncp   Name  Z   mult     Volume            Pop             Lap          electrons
  1    1    1      Ti   22  --   7.16403642E+01  1.98933614E+01 -9.61928500E-02  1.07222148E+01
  2    2    2      Ti   22  --   7.59974897E+01  2.05627896E+01  3.08469850E-01  1.07605875E+01
  3    3    3      Ti   22  --   7.87500064E+01  2.00703501E+01 -6.96867907E-02  1.07535987E+01
  4    4    4      Ti   22  --   7.35445664E+01  2.19587166E+01 -1.65559136E-01  1.07258770E+01
  5    5    5      Ti   22  --   8.00431483E+01  2.02879557E+01  2.35625169E-02  1.07149663E+01
  6    6    6      Ti   22  --   7.97665429E+01  1.99093405E+01 -1.34670071E-02  1.07778536E+01
  7    7    3      Ti   22  --   7.86807634E+01  1.99572433E+01  2.09306371E-02  1.07523439E+01
  8    8    4      Ti   22  --   7.35219638E+01  2.02847359E+01  6.57856348E-01  1.07255362E+01
  9    9    7      Ge   32  --   1.44598487E+02  3.11725135E+01  2.12990329E-01  1.47329248E+01
  10   10   8      Ge   32  --   1.42538787E+02  3.17044630E+01  4.51247550E-01  1.51780195E+01
  11   11   9      Ge   32  --   1.67397548E+02  3.13381705E+01  6.53884747E-01  1.47298490E+01
  12   12   10     Ge   32  --   1.64373648E+02  3.22104239E+01 -2.75721798E+00  1.45966765E+01
  13   13   11     Ge   32  --   1.42921100E+02  3.26529036E+01 -3.54389770E-01  1.50475064E+01
  14   14   12     Ge   32  --   1.31219114E+02  3.17941160E+01 -3.95032608E-01  1.48632417E+01
  15   15   13     Ge   32  --   1.20816439E+02  3.12311544E+01  3.73701246E-02  1.44918635E+01
  16   16   14     Ge   32  --   1.20347767E+02  3.13109129E+01 -1.45572261E-01  1.45007304E+01
  17   17   7      Ge   32  --   1.45184896E+02  3.12724498E+01  2.36869947E-01  1.47404797E+01
  18   18   8      Ge   32  --   1.42552263E+02  3.17484319E+01  3.40205043E-01  1.51777745E+01
  19   19   9      Ge   32  --   1.67369790E+02  3.12823919E+01 -2.68402854E+00  1.47282068E+01
  20   20   10     Ge   32  --   1.64685754E+02  3.22151358E+01 -1.65432700E-01  1.46014297E+01
  21   21   15     Ge   32  --   1.50964141E+02  3.18926507E+01 -1.67768253E+00  1.51902472E+01
  22   22   16     Ge   32  --   1.32723136E+02  3.32308365E+01 -7.53803447E-01  1.48368618E+01
  23   23   13     Ge   32  --   1.20815997E+02  3.20578188E+01  5.64905473E-01  1.44918341E+01
  24   24   17     Ge   32  --   1.20828860E+02  3.11571971E+01  1.09444043E-02  1.44901190E+01
  25   25   18     Ba   56  --   1.70609498E+02  9.63899692E+01  1.51954444E+01  8.87192687E+00
  26   26   19     Ba   56  --   1.82093876E+02  5.26474366E+01 -9.43661573E+00  8.79733328E+00
------------------------------------------------------------------------------------------------
  Sum                            3.24398594E+03  8.20233469E+02  2.08792983E-11  3.40000003E+02
```

critic2 took 6.5 s, reading the grids included, with 16 threads (Intel(R) Xeon(R) Processor @ 2.80GHz).

The basins hold 340.000 of the cell's 340 valence electrons, and fill 480.71 of its 480.71 Å³. An atom's charge is the valence count that the calculation gives it, less the electrons N in its basin. Its radius is that of a sphere of the basin's volume.

| Site | Atoms | Fractional position | Valence | N | Charge (e) | Volume (Å³) | Radius (Å) |
| --- | --- | --- | --- | --- | --- | --- | --- |
| Ba1 | 1 | 0.741 0.241 0.481 | 10 | 8.872 | +1.128 | 25.28 | 1.82 |
| Ba2 | 1 | 0.712 0.712 0.425 | 10 | 8.797 | +1.203 | 26.98 | 1.86 |
| Ti1 | 1 | 0.098 0.098 0.195 | 12 | 10.722 | +1.278 | 10.62 | 1.36 |
| Ti2 | 1 | 0.406 0.906 0.813 | 12 | 10.761 | +1.239 | 11.26 | 1.39 |
| Ti3 | 2 | 0.844 0.099 0.688 | 12 | 10.753 | +1.247 | 11.66 | 1.41 |
| Ti4 | 2 | 0.484 0.732 0.968 | 12 | 10.726 | +1.274 | 10.90 | 1.38 |
| Ti5 | 1 | 0.100 0.600 0.199 | 12 | 10.715 | +1.285 | 11.86 | 1.41 |
| Ti6 | 1 | 0.401 0.401 0.802 | 12 | 10.778 | +1.222 | 11.82 | 1.41 |
| Ge1 | 2 | 0.621 0.875 0.243 | 14 | 14.737 | -0.737 | 21.47 | 1.72 |
| Ge2 | 2 | 0.916 0.665 0.832 | 14 | 15.178 | -1.178 | 21.12 | 1.71 |
| Ge3 | 2 | 0.285 0.002 0.569 | 14 | 14.729 | -0.729 | 24.80 | 1.81 |
| Ge4 | 2 | 0.167 0.348 0.334 | 14 | 14.599 | -0.599 | 24.38 | 1.80 |
| Ge5 | 1 | 0.336 0.836 0.672 | 14 | 15.047 | -1.047 | 21.18 | 1.72 |
| Ge6 | 1 | 0.966 0.966 0.932 | 14 | 14.863 | -0.863 | 19.44 | 1.67 |
| Ge7 | 2 | 0.042 0.791 0.085 | 14 | 14.492 | -0.492 | 17.90 | 1.62 |
| Ge8 | 1 | 0.541 0.041 0.083 | 14 | 14.501 | -0.501 | 17.83 | 1.62 |
| Ge9 | 1 | 0.327 0.327 0.653 | 14 | 15.190 | -1.190 | 22.37 | 1.75 |
| Ge10 | 1 | 0.965 0.465 0.931 | 14 | 14.837 | -0.837 | 19.67 | 1.67 |
| Ge11 | 1 | 0.542 0.542 0.084 | 14 | 14.490 | -0.490 | 17.91 | 1.62 |

For an error bar the charges were found again in r²SCAN with lighter settings: 500 eV, a 6×3×2 mesh, a grid of 48×90×216 points and no rVV10.

```
* Integrated atomic properties
# Integrable properties 1 to 4
# Id   cp   ncp   Name  Z   mult     Volume            Pop             Lap          electrons
  1    1    1      Ti   22  --   7.13019973E+01  2.03955178E+01 -8.58578227E-01  1.07122915E+01
  2    2    2      Ti   22  --   7.63164114E+01  1.94276630E+01  1.20427578E+00  1.07666663E+01
  3    3    3      Ti   22  --   7.91995621E+01  1.97647780E+01  1.06774077E-01  1.07585093E+01
  4    4    4      Ti   22  --   7.36085057E+01  2.38390904E+01 -3.87558711E-01  1.07271345E+01
  5    5    5      Ti   22  --   8.02582567E+01  2.44384881E+01 -1.34708355E+00  1.07157978E+01
  6    6    6      Ti   22  --   8.01232472E+01  2.35043014E+01 -1.75943985E+00  1.07827523E+01
  7    7    3      Ti   22  --   7.91267156E+01  1.97507084E+01  1.46983227E-02  1.07572506E+01
  8    8    4      Ti   22  --   7.35867957E+01  2.24665022E+01 -7.34403917E-01  1.07268446E+01
  9    9    7      Ge   32  --   1.45023855E+02  3.12591235E+01 -1.17631843E+00  1.47390389E+01
  10   10   8      Ge   32  --   1.42279407E+02  3.29513555E+01  8.46077313E-01  1.51742306E+01
  11   11   9      Ge   32  --   1.67129354E+02  3.24705613E+01  6.70138773E-01  1.47289282E+01
  12   12   10     Ge   32  --   1.64053590E+02  3.33797954E+01 -3.98857815E-01  1.45937813E+01
  13   13   11     Ge   32  --   1.42867538E+02  3.73487452E+01 -1.40193424E+00  1.50468470E+01
  14   14   12     Ge   32  --   1.31023910E+02  3.13815380E+01 -9.49234613E-01  1.48571608E+01
  15   15   13     Ge   32  --   1.20748965E+02  3.37461595E+01  2.06019611E+00  1.44896180E+01
  16   16   14     Ge   32  --   1.20559330E+02  3.38041181E+01  8.53687577E-01  1.45096063E+01
  17   17   7      Ge   32  --   1.45557876E+02  3.14108143E+01  1.42381579E+00  1.47460662E+01
  18   18   8      Ge   32  --   1.42289132E+02  3.29649633E+01  6.98083393E-01  1.51738838E+01
  19   19   9      Ge   32  --   1.67111709E+02  3.33592618E+01 -8.20568542E-02  1.47273067E+01
  20   20   10     Ge   32  --   1.64338654E+02  3.33818657E+01  9.11941938E-01  1.45983181E+01
  21   21   15     Ge   32  --   1.50896661E+02  3.18762020E+01  1.80375366E+00  1.51911697E+01
  22   22   16     Ge   32  --   1.32576189E+02  3.33018544E+01  1.95500890E-01  1.48328619E+01
  23   23   13     Ge   32  --   1.20748912E+02  3.12374969E+01  2.87122889E-01  1.44896302E+01
  24   24   17     Ge   32  --   1.21005575E+02  3.35274280E+01 -1.34329954E+00  1.44980087E+01
  25   25   18     Ba   56  --   1.70339363E+02  5.24257414E+01 -6.08309444E-01  8.86497147E+00
  26   26   19     Ba   56  --   1.81914435E+02  5.38331589E+01 -2.89913087E-02  8.79132675E+00
------------------------------------------------------------------------------------------------
  Sum                            3.24398594E+03  8.07247233E+02  1.84294940E-12  3.40000001E+02
```

critic2 took 2.5 s, reading the grids included, with 16 threads (AMD EPYC).

The error bar is the size of the change in each element's mean. It covers the settings, but neither the functional nor the choice of how to divide space.

| Element | First run (e) | Lighter settings (e) | ± |
| --- | --- | --- | --- |
| Ba | +1.165 | +1.172 | 0.006 |
| Ti | +1.258 | +1.257 | 0.002 |
| Ge | -0.775 | -0.775 | 0.000 |

Hirshfeld's rule divides space otherwise. It shares the density at each point among the atoms in proportion to their free, neutral densities, and usually gives smaller charges. Here it was applied to the smooth valence density of the first run.

```
* Integrated atomic properties
# Integrable properties 1 to 4
# Id   cp   ncp   Name  Z   mult     Volume            Pop             Lap          electrons
  1    1    1      Ti   22  --   1.11978923E+02  2.11655665E+01  1.13547342E+00  1.20432310E+01
  2    2    2      Ti   22  --   1.14072911E+02  2.17471274E+01  8.76920795E-01  1.19851827E+01
  3    3    3      Ti   22  --   1.20012540E+02  2.12455929E+01  8.76594220E-01  1.19673024E+01
  4    4    4      Ti   22  --   1.11451365E+02  2.31996089E+01  1.03550320E+00  1.20112793E+01
  5    5    5      Ti   22  --   1.24496198E+02  2.15089720E+01  1.04139104E+00  1.19765334E+01
  6    6    6      Ti   22  --   1.17168981E+02  2.10612328E+01  8.47405903E-01  1.19651099E+01
  7    7    3      Ti   22  --   1.20012692E+02  2.11337459E+01  8.78406220E-01  1.19673085E+01
  8    8    4      Ti   22  --   1.11451383E+02  2.15259715E+01  1.06663115E+00  1.20112810E+01
  9    9    7      Ge   32  --   1.19170328E+02  3.04843584E+01 -6.27853178E-01  1.40227359E+01
  10   10   8      Ge   32  --   1.06041380E+02  3.05874971E+01 -8.04287375E-01  1.40253743E+01
  11   11   9      Ge   32  --   1.34233146E+02  3.06775596E+01 -7.97770675E-01  1.40456973E+01
  12   12   10     Ge   32  --   1.34778862E+02  3.16610673E+01 -7.22439689E-01  1.40289937E+01
  13   13   11     Ge   32  --   1.10367661E+02  3.16866209E+01 -7.71801879E-01  1.40488407E+01
  14   14   12     Ge   32  --   1.06188143E+02  3.09652819E+01 -6.74231653E-01  1.40048789E+01
  15   15   13     Ge   32  --   1.06217441E+02  3.07383793E+01 -4.35599042E-01  1.39802215E+01
  16   16   14     Ge   32  --   1.06044518E+02  3.08151192E+01 -4.44297471E-01  1.39856761E+01
  17   17   7      Ge   32  --   1.19170365E+02  3.05767438E+01 -6.28834273E-01  1.40227389E+01
  18   18   8      Ge   32  --   1.06041263E+02  3.06317048E+01 -8.07544299E-01  1.40253693E+01
  19   19   9      Ge   32  --   1.34233271E+02  3.06234277E+01 -7.97129403E-01  1.40457038E+01
  20   20   10     Ge   32  --   1.34778753E+02  3.16610202E+01 -7.22951271E-01  1.40289890E+01
  21   21   15     Ge   32  --   1.12760410E+02  3.07775199E+01 -8.71872428E-01  1.40410315E+01
  22   22   16     Ge   32  --   1.07370421E+02  3.24268973E+01 -6.88371693E-01  1.40048227E+01
  23   23   13     Ge   32  --   1.06217553E+02  3.15650714E+01 -4.48784136E-01  1.39802267E+01
  24   24   17     Ge   32  --   1.06569730E+02  3.06705638E+01 -4.35257521E-01  1.39849944E+01
  25   25   18     Ba   56  --   2.21907535E+02  9.74133567E+01  1.45598602E+00  9.93388608E+00
  26   26   19     Ba   56  --   2.41250174E+02  5.36834621E+01  1.46471401E+00  9.86259377E+00
------------------------------------------------------------------------------------------------
  Sum                            3.24398594E+03  8.20233469E+02  1.23085719E-08  3.40000003E+02
```

critic2 took 21.0 s, reading the grids included, with 16 threads (Intel(R) Xeon(R) Processor @ 2.80GHz).

| Element | Valence | Mean N | Hirshfeld charge (e) | Bader charge (e) |
| --- | --- | --- | --- | --- |
| Ba | 10 | 9.898 | +0.102 | +1.165 |
| Ti | 12 | 11.991 | +0.009 | +1.258 |
| Ge | 14 | 14.017 | -0.017 | -0.775 |

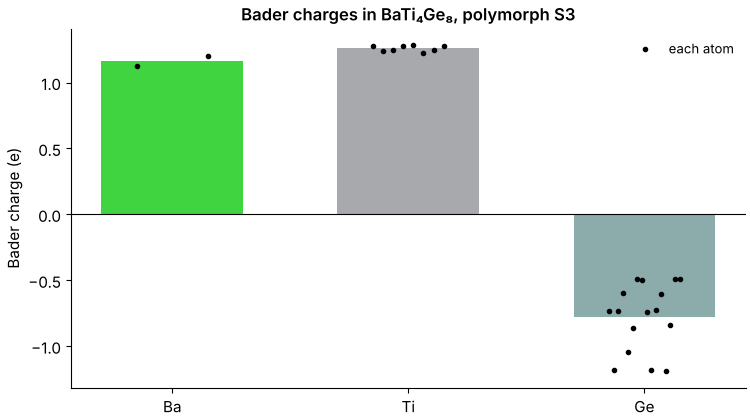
The Bader charge of each atom (dots) and each element's mean (bars).

Neighbours are pairs with no third atom in the sphere that they span, and within 1.2 times either atom's nearest distance, with each distance scaled by the two covalent radii. A contact with under a fifth of the density of the densest one between the same elements is left out, as is one whose line dips twice. Along each pair's straight line the density of all electrons was interpolated, and its least value found. That lies close to the bond critical point of an unbent bond. It is low where closed shells touch, and higher where electrons are shared. Its place divides the distance into two radii.

| Pair | Distance (Å) | In the cell | Least density (e/Å³) | First radius (Å) | Second radius (Å) |
| --- | --- | --- | --- | --- | --- |
| Ge3–Ge5 | 2.425 | 2 | 0.472 | 1.21 | 1.21 |
| Ge1–Ge4 | 2.497 | 4 | 0.426 | 1.25 | 1.25 |
| Ge10–Ge2 | 2.535 | 2 | 0.387 | 1.27 | 1.27 |
| Ge3–Ge9 | 2.554 | 2 | 0.389 | 1.25 | 1.30 |
| Ge2–Ge6 | 2.572 | 2 | 0.368 | 1.29 | 1.29 |
| Ge11–Ge7 | 2.588 | 4 | 0.366 | 1.29 | 1.29 |
| Ge7–Ge8 | 2.603 | 4 | 0.361 | 1.30 | 1.30 |
| Ge4–Ge4 | 2.654 | 1 | 0.346 | 1.33 | 1.33 |
| Ti2–Ge5 | 2.518 | 1 | 0.334 | 1.18 | 1.33 |
| Ti3–Ge2 | 2.564 | 2 | 0.305 | 1.21 | 1.36 |
| Ti2–Ge2 | 2.624 | 4 | 0.298 | 1.23 | 1.39 |
| Ti3–Ge5 | 2.637 | 4 | 0.291 | 1.24 | 1.40 |
| Ti6–Ge2 | 2.644 | 4 | 0.289 | 1.24 | 1.40 |
| Ti3–Ge9 | 2.645 | 4 | 0.288 | 1.24 | 1.40 |
| Ti6–Ge9 | 2.649 | 1 | 0.266 | 1.22 | 1.43 |
| Ti4–Ge10 | 2.670 | 4 | 0.284 | 1.25 | 1.42 |
| Ti4–Ge6 | 2.679 | 4 | 0.279 | 1.23 | 1.45 |
| Ti1–Ge7 | 2.697 | 2 | 0.277 | 1.24 | 1.46 |
| Ti1–Ge1 | 2.713 | 4 | 0.268 | 1.25 | 1.47 |
| Ti1–Ge8 | 2.726 | 2 | 0.271 | 1.25 | 1.47 |
| Ti5–Ge1 | 2.728 | 4 | 0.258 | 1.25 | 1.47 |
| Ti5–Ge7 | 2.738 | 2 | 0.266 | 1.26 | 1.48 |
| Ti4–Ge8 | 2.754 | 2 | 0.262 | 1.27 | 1.49 |
| Ti5–Ge11 | 2.758 | 2 | 0.262 | 1.27 | 1.49 |
| Ti4–Ge11 | 2.761 | 2 | 0.258 | 1.27 | 1.49 |
| Ti4–Ge7 | 2.783 | 4 | 0.246 | 1.25 | 1.53 |
| Ti1–Ge4 | 2.804 | 2 | 0.236 | 1.29 | 1.51 |
| Ti2–Ge6 | 2.820 | 2 | 0.228 | 1.30 | 1.52 |
| Ti3–Ge3 | 2.824 | 4 | 0.240 | 1.30 | 1.52 |
| Ti6–Ge10 | 2.950 | 2 | 0.193 | 1.33 | 1.62 |
| Ti4–Ge2 | 3.046 | 4 | 0.166 | 1.37 | 1.68 |
| Ti5–Ge4 | 3.343 | 2 | 0.121 | 1.47 | 1.87 |
| Ti3–Ti6 | 3.272 | 4 | 0.154 | 1.64 | 1.64 |
| Ti2–Ti4 | 3.321 | 2 | 0.138 | 1.66 | 1.66 |
| Ti2–Ti3 | 3.439 | 4 | 0.149 | 1.82 | 1.62 |
| Ti4–Ti6 | 3.478 | 2 | 0.119 | 1.77 | 1.70 |
| Ti4–Ti4 | 3.633 | 1 | 0.138 | 1.82 | 1.82 |
| Ti1–Ti5 | 3.659 | 2 | 0.133 | 1.90 | 1.76 |
| Ti1–Ti1 | 3.682 | 1 | 0.143 | 1.84 | 1.84 |
| Ti5–Ti5 | 3.682 | 1 | 0.131 | 1.84 | 1.84 |
| Ba1–Ge3 | 3.183 | 4 | 0.164 | 1.62 | 1.56 |
| Ba2–Ge4 | 3.385 | 4 | 0.125 | 1.66 | 1.73 |
| Ba1–Ge4 | 3.474 | 4 | 0.103 | 1.74 | 1.74 |
| Ba2–Ge3 | 3.545 | 4 | 0.097 | 1.74 | 1.81 |
| Ba1–Ge9 | 3.579 | 2 | 0.093 | 1.75 | 1.83 |
| Ba2–Ge1 | 3.736 | 2 | 0.075 | 1.79 | 1.94 |
| Ba1–Ti3 | 4.106 | 2 | 0.072 | 1.89 | 2.22 |
| Ba1–Ba1 | 3.682 | 1 | 0.064 | 1.84 | 1.84 |
| Ba2–Ba2 | 3.682 | 1 | 0.055 | 1.84 | 1.84 |
| Ba1–Ba2 | 3.795 | 2 | 0.046 | 1.90 | 1.90 |

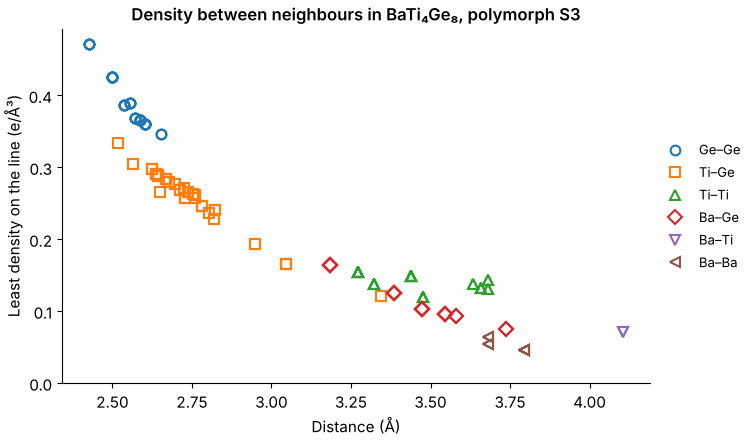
The least electron density on the straight line between each pair of neighbours, against their distance.

This is the density in e/Å³ along the densest contact of each pair of elements, against the share of the way from the first atom to the second.

| Share | Ge–Ge, 2.43 Å | Ti–Ge, 2.52 Å | Ti–Ti, 3.27 Å | Ba–Ge, 3.18 Å | Ba–Ti, 4.11 Å | Ba–Ba, 3.68 Å |
| --- | --- | --- | --- | --- | --- | --- |
| 0.15 | 26.4 | 9.58 | 6.43 | 13 | 3.99 | 6.49 |
| 0.20 | 7.82 | 5.86 | 2.56 | 3.48 | 1.57 | 2.16 |
| 0.25 | 2.56 | 2.89 | 0.925 | 1.71 | 0.744 | 1.12 |
| 0.30 | 1.13 | 1.34 | 0.383 | 0.979 | 0.324 | 0.56 |
| 0.35 | 0.7 | 0.662 | 0.221 | 0.541 | 0.148 | 0.267 |
| 0.40 | 0.552 | 0.409 | 0.171 | 0.305 | 0.087 | 0.133 |
| 0.45 | 0.491 | 0.337 | 0.157 | 0.196 | 0.0722 | 0.0785 |
| 0.50 | 0.472 | 0.344 | 0.154 | 0.164 | 0.0745 | 0.0644 |
| 0.55 | 0.49 | 0.394 | 0.157 | 0.18 | 0.0837 | 0.0785 |
| 0.60 | 0.547 | 0.488 | 0.172 | 0.23 | 0.0954 | 0.133 |
| 0.65 | 0.697 | 0.647 | 0.223 | 0.32 | 0.112 | 0.267 |
| 0.70 | 1.12 | 1.01 | 0.387 | 0.471 | 0.148 | 0.56 |
| 0.75 | 2.56 | 2.17 | 0.932 | 0.804 | 0.278 | 1.12 |
| 0.80 | 7.82 | 6.52 | 2.57 | 2.03 | 0.854 | 2.16 |
| 0.85 | 26.4 | 23 | 6.46 | 8.44 | 3.14 | 6.49 |

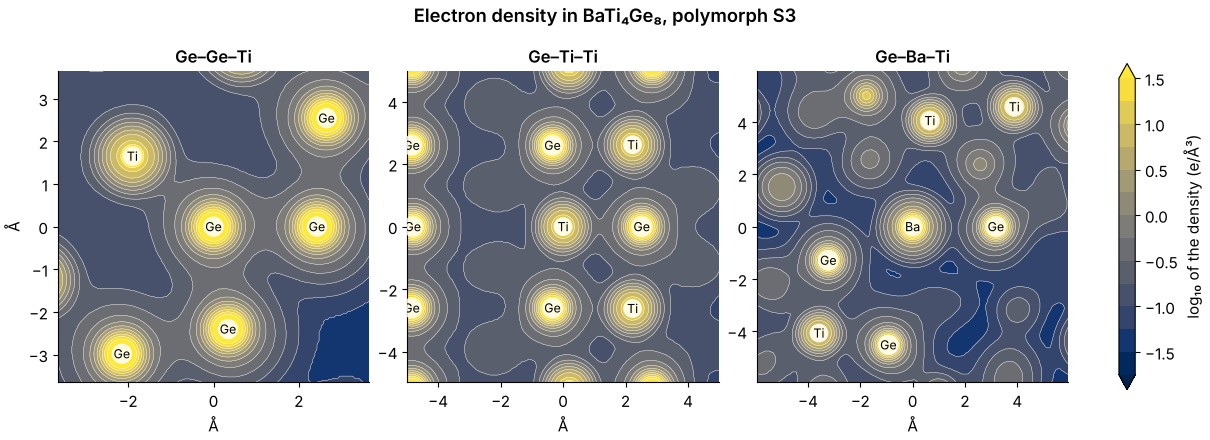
The density of all electrons in planes through Ge–Ge–Ti, Ge–Ti–Ti and Ge–Ba–Ti, with contours a quarter of a decade apart. Atoms within 0.35 Å of a plane are labelled.

The electron localisation function, ELF, is near 1 where electrons pair, 0.5 in a uniform gas, and near 0 between closed shells. It was found from the smooth valence orbitals on a grid of 24×48×112 points, so it is only qualitative near a nucleus, and means nothing inside the cores. These are its values along the same lines.

| Share | Ge–Ge | Ti–Ge | Ti–Ti | Ba–Ge | Ba–Ti | Ba–Ba |
| --- | --- | --- | --- | --- | --- | --- |
| 0.25 | 0.18 | 0.73 | 0.45 | 0.89 | 0.84 | 0.88 |
| 0.30 | 0.28 | 0.49 | 0.18 | 0.85 | 0.56 | 0.79 |
| 0.35 | 0.35 | 0.25 | 0.12 | 0.71 | 0.17 | 0.53 |
| 0.40 | 0.45 | 0.14 | 0.17 | 0.40 | 0.06 | 0.19 |
| 0.45 | 0.57 | 0.19 | 0.29 | 0.17 | 0.07 | 0.05 |
| 0.50 | 0.62 | 0.36 | 0.34 | 0.15 | 0.12 | 0.03 |
| 0.55 | 0.57 | 0.51 | 0.30 | 0.30 | 0.17 | 0.05 |
| 0.60 | 0.45 | 0.52 | 0.18 | 0.52 | 0.17 | 0.19 |
| 0.65 | 0.35 | 0.44 | 0.12 | 0.57 | 0.12 | 0.53 |
| 0.70 | 0.28 | 0.37 | 0.19 | 0.46 | 0.07 | 0.79 |
| 0.75 | 0.18 | 0.25 | 0.47 | 0.37 | 0.10 | 0.88 |

| Pair | Mean ELF where the density is least |
| --- | --- |
| Ge–Ge | 0.58 |
| Ti–Ge | 0.26 |
| Ti–Ti | 0.30 |
| Ba–Ge | 0.12 |
| Ba–Ti | 0.08 |
| Ba–Ba | 0.02 |

Its maxima above 0.6 that lie over 0.45 Å from every nucleus mark bonding pairs, lone pairs, or the closed outer shell of an anion or a cation. One this close to a heavy atom can lie inside its core. In a void with almost no density the function is unreliable. This is the highest beside each site.

| Nearest site | ELF | Fractional position | Distance (Å) | Next nearest | Its distance (Å) |
| --- | --- | --- | --- | --- | --- |
| Ba1 | 0.91 | 0.750 0.271 0.527 | 0.82 | Ge3 | 2.80 |
| Ba2 | 0.91 | 0.708 0.625 0.446 | 0.82 | Ge3 | 2.96 |
| Ti3 | 0.83 | 0.750 0.146 0.688 | 0.49 | Ge9 | 2.17 |
| Ti6 | 0.83 | 0.458 0.438 0.786 | 0.49 | Ge2 | 2.34 |
| Ti2 | 0.83 | 0.500 0.938 0.804 | 0.48 | Ge2 | 2.22 |
| Ti4 | 0.83 | 0.583 0.188 0.964 | 0.51 | Ge6 | 2.18 |
| Ti5 | 0.83 | 0.000 0.646 0.196 | 0.50 | Ge1 | 2.27 |
| Ti1 | 0.83 | 0.000 0.146 0.196 | 0.50 | Ge1 | 2.23 |
| Ge4 | 0.79 | 0.208 0.438 0.402 | 1.28 | Ba2 | 2.68 |
| Ge3 | 0.79 | 0.167 0.958 0.500 | 1.27 | Ba2 | 2.55 |
| Ge1 | 0.69 | 0.542 0.708 0.232 | 1.23 | Ti5 | 1.80 |
| Ge7 | 0.67 | 0.083 0.833 0.152 | 1.20 | Ti1 | 1.94 |
| Ge5 | 0.65 | 0.667 0.854 0.696 | 1.25 | Ti3 | 1.95 |
| Ge9 | 0.65 | 0.667 0.333 0.670 | 1.26 | Ti3 | 1.92 |
| Ge8 | 0.64 | 0.500 0.958 0.018 | 1.21 | Ti4 | 1.72 |
| Ge11 | 0.64 | 0.500 0.479 0.018 | 1.20 | Ti4 | 1.83 |
| Ge10 | 0.63 | 0.292 0.458 0.946 | 1.21 | Ti4 | 1.87 |
| Ge6 | 0.62 | 0.292 0.958 0.929 | 1.21 | Ti4 | 2.03 |
| Ge2 | 0.62 | 0.625 0.167 0.795 | 1.21 | Ti6 | 1.89 |

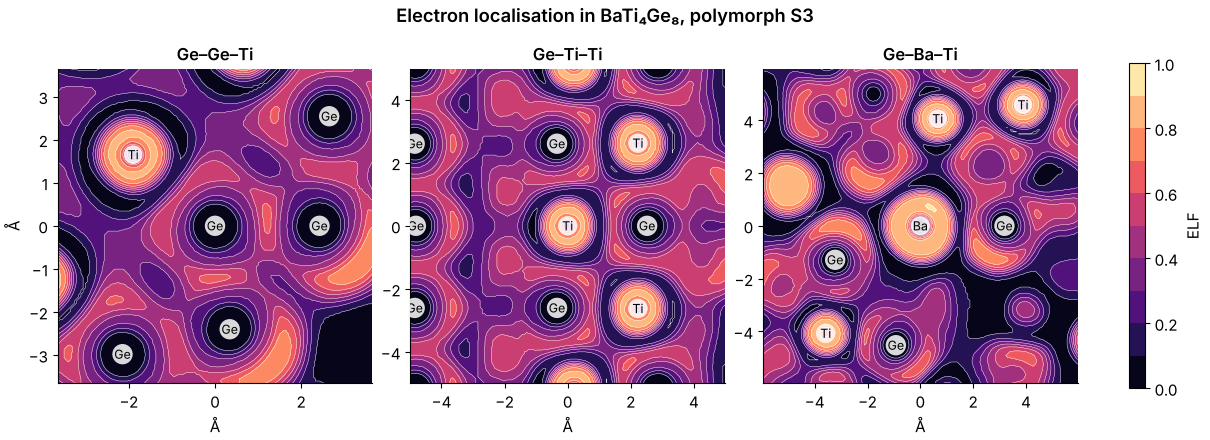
The electron localisation function of the valence electrons in planes through Ge–Ge–Ti, Ge–Ti–Ti and Ge–Ba–Ti. Atoms within 0.35 Å of a plane are labelled, and values inside their cores mean nothing. Any specks or ragged edges where the density is low are numerical noise.

VASP averages an electron's electrostatic energy in the smooth density over a small sphere round each nucleus. Between atoms of one element, a lower energy tends to bind the core electrons more tightly. It isn't a core level, which also feels exchange and correlation, and the true shape of the atom's own shells inside its sphere. So calculated core levels can split by more or less. These are VASP's values in eV, with the atoms in order of atomic number.

```
 average (electrostatic) potential at core
       1-102.9878       2-103.1513       3-103.2232       4-103.2209       5-103.3593
       6-103.2740       7-103.2232       8-103.2209       9 -32.9793      10 -33.2080
      11 -32.9815      12 -33.1790      13 -33.0028      14 -33.1946      15 -33.2623
      16 -33.1827      17 -32.9792      18 -33.2080      19 -32.9815      20 -33.1790
      21 -32.9691      22 -33.2193      23 -33.2623      24 -33.2452      25 -87.0507
      26 -87.5608
```

| Site | Energy at the core (eV) | Below the element's mean (eV) | Madelung potential of the Bader charges (V) |
| --- | --- | --- | --- |
| Ba1 | -87.051 | -0.26 | -6.45 |
| Ba2 | -87.561 | +0.26 | -5.88 |
| Ti1 | -102.988 | -0.22 | -13.85 |
| Ti2 | -103.151 | -0.06 | -9.86 |
| Ti3 | -103.223 | +0.02 | -9.93 |
| Ti4 | -103.221 | +0.01 | -12.84 |
| Ti5 | -103.359 | +0.15 | -12.33 |
| Ti6 | -103.274 | +0.07 | -8.80 |
| Ge1 | -32.979 | -0.15 | +4.66 |
| Ge2 | -33.208 | +0.08 | +12.05 |
| Ge3 | -32.981 | -0.15 | +5.32 |
| Ge4 | -33.179 | +0.05 | +3.53 |
| Ge5 | -33.003 | -0.12 | +9.85 |
| Ge6 | -33.195 | +0.07 | +6.63 |
| Ge7 | -33.262 | +0.14 | +1.30 |
| Ge8 | -33.183 | +0.06 | +1.30 |
| Ge9 | -32.969 | -0.16 | +11.70 |
| Ge10 | -33.219 | +0.09 | +6.27 |
| Ge11 | -33.245 | +0.12 | +1.42 |

The Madelung potentials are Ewald sums over point charges at the other nuclei. A higher one binds electrons more tightly, but it leaves out the atom's own charge and the shapes of its neighbours, so it need not follow small shifts. Their energy, E = ½ Σ qV, is -4.10 eV per atom with the Bader charges.

## Thermal expansion and heat capacity of polymorph S3

The phonons here are calculated in the learned interatomic potential that was used for the structure search.

A harmonic crystal doesn't expand. A real one does because its frequencies change with strain, so that straining it can lower the phonons' free energy at the cost of some elastic energy. Two routes are taken. The first expands to first order about the static structure, which gives every direction. The second finds the least of the free energy over several volumes, which also gives the bulk modulus against temperature, but it keeps the static shape of the cell at each volume. Neither includes the change of frequency that the phonons' own amplitudes bring.

### Polymorph S3

The structure (Imm2, 26 atoms) was taken from DFT and relaxed again in the learned potential, since phonons need a structure at rest in the forces that are used. Its volume went from 18.489 to 18.498 Å³ per atom, a change of 0.1%, and the furthest that an atom moved within the cell was 0.039 Å. The conventional cell is then a = 3.703, b = 7.344 and c = 35.365 Å, with α = 90.0°, β = 90.0° and γ = 90.0°.

The force constants come from moving each of the 26 atoms of the primitive cell by ±0.02 Å along three axes, in a supercell of 2210 atoms whose shortest repeat is 37.5 Å. On a mesh of 18×10×4 wave vectors, which avoids Γ, the frequencies reach 9.20 THz and average 5.25 THz. The lowest is 0.30 THz, so none is imaginary.

The mesh's modes are spread as follows, per atom of the crystal. Each mode is divided among the elements by their shares of its kinetic energy.

| Frequency (THz) | All | Ti | Ge | Ba |
| --- | --- | --- | --- | --- |
| 0.00 to 0.31 | 0.0001 | 0.0000 | 0.0001 | 0.0000 |
| 0.31 to 0.61 | 0.0012 | 0.0002 | 0.0007 | 0.0002 |
| 0.61 to 0.92 | 0.0048 | 0.0009 | 0.0030 | 0.0009 |
| 0.92 to 1.23 | 0.0137 | 0.0019 | 0.0078 | 0.0040 |
| 1.23 to 1.53 | 0.0453 | 0.0026 | 0.0180 | 0.0247 |
| 1.53 to 1.84 | 0.0449 | 0.0037 | 0.0209 | 0.0203 |
| 1.84 to 2.15 | 0.0802 | 0.0055 | 0.0367 | 0.0380 |
| 2.15 to 2.45 | 0.0940 | 0.0086 | 0.0610 | 0.0244 |
| 2.45 to 2.76 | 0.1209 | 0.0124 | 0.0793 | 0.0292 |
| 2.76 to 3.07 | 0.1277 | 0.0168 | 0.0953 | 0.0156 |
| 3.07 to 3.37 | 0.1563 | 0.0215 | 0.1105 | 0.0243 |
| 3.37 to 3.68 | 0.1247 | 0.0180 | 0.0956 | 0.0111 |
| 3.68 to 3.99 | 0.1514 | 0.0224 | 0.1140 | 0.0150 |
| 3.99 to 4.29 | 0.1613 | 0.0223 | 0.1272 | 0.0119 |
| 4.29 to 4.60 | 0.1724 | 0.0206 | 0.1464 | 0.0055 |
| 4.60 to 4.91 | 0.1088 | 0.0157 | 0.0912 | 0.0019 |
| 4.91 to 5.21 | 0.0872 | 0.0203 | 0.0663 | 0.0006 |
| 5.21 to 5.52 | 0.0863 | 0.0268 | 0.0592 | 0.0004 |
| 5.52 to 5.83 | 0.1175 | 0.0368 | 0.0802 | 0.0005 |
| 5.83 to 6.13 | 0.1295 | 0.0332 | 0.0957 | 0.0006 |
| 6.13 to 6.44 | 0.1627 | 0.0557 | 0.1063 | 0.0007 |
| 6.44 to 6.75 | 0.1024 | 0.0516 | 0.0504 | 0.0003 |
| 6.75 to 7.05 | 0.1547 | 0.0932 | 0.0612 | 0.0003 |
| 7.05 to 7.36 | 0.1896 | 0.1151 | 0.0744 | 0.0002 |
| 7.36 to 7.67 | 0.1197 | 0.0673 | 0.0523 | 0.0001 |
| 7.67 to 7.97 | 0.1179 | 0.0694 | 0.0485 | 0.0000 |
| 7.97 to 8.28 | 0.1137 | 0.0645 | 0.0491 | 0.0000 |
| 8.28 to 8.59 | 0.0957 | 0.0509 | 0.0448 | 0.0000 |
| 8.59 to 8.89 | 0.0675 | 0.0443 | 0.0232 | 0.0000 |
| 8.89 to 9.20 | 0.0479 | 0.0210 | 0.0269 | 0.0001 |

#### Heat capacity and entropy

With x = hν/kT, a mode adds k·x²eˣ/(eˣ − 1)² to the heat capacity, k[x/(eˣ − 1) − ln(1 − e⁻ˣ)] to the entropy, and hν/2 + kT ln(1 − e⁻ˣ) to the free energy. These are averaged over the mesh, and given per atom. The mean square frequency is 31.87 THz², which corresponds to a Debye temperature of (h/k)·√(5⟨ν²⟩/3) = 350 K.

| T (K) | Free energy (meV) | Energy (meV) | Entropy (k) | Cv (k) | Cv (J/(g K)) |
| --- | --- | --- | --- | --- | --- |
| 0 | 32.57 | 32.57 | 0.0000 | 0.0000 | 0.0000 |
| 30 | 32.51 | 32.77 | 0.1006 | 0.2800 | 0.0333 |
| 40 | 32.37 | 33.11 | 0.2129 | 0.5172 | 0.0614 |
| 50 | 32.13 | 33.66 | 0.3556 | 0.7728 | 0.0918 |
| 75 | 30.91 | 35.99 | 0.7857 | 1.3699 | 0.1627 |
| 100 | 28.72 | 39.46 | 1.2454 | 1.8210 | 0.2163 |
| 125 | 25.56 | 43.74 | 1.6874 | 2.1323 | 0.2533 |
| 150 | 21.48 | 48.57 | 2.0961 | 2.3446 | 0.2785 |
| 200 | 10.86 | 59.28 | 2.8092 | 2.5964 | 0.3085 |
| 250 | −2.56 | 70.78 | 3.4044 | 2.7299 | 0.3243 |
| 300 | −18.34 | 82.73 | 3.9096 | 2.8077 | 0.3336 |
| 350 | −36.15 | 94.94 | 4.3463 | 2.8566 | 0.3394 |
| 400 | −55.72 | 107.32 | 4.7300 | 2.8891 | 0.3432 |
| 450 | −76.85 | 119.82 | 5.0717 | 2.9117 | 0.3459 |
| 500 | −99.38 | 132.40 | 5.3793 | 2.9282 | 0.3479 |
| 600 | −148.11 | 157.73 | 5.9153 | 2.9498 | 0.3504 |
| 700 | −201.10 | 183.22 | 6.3711 | 2.9630 | 0.3520 |
| 800 | −257.74 | 208.79 | 6.7673 | 2.9716 | 0.3530 |
| 900 | −317.60 | 234.42 | 7.1177 | 2.9775 | 0.3537 |
| 1000 | −380.31 | 260.10 | 7.4316 | 2.9817 | 0.3542 |

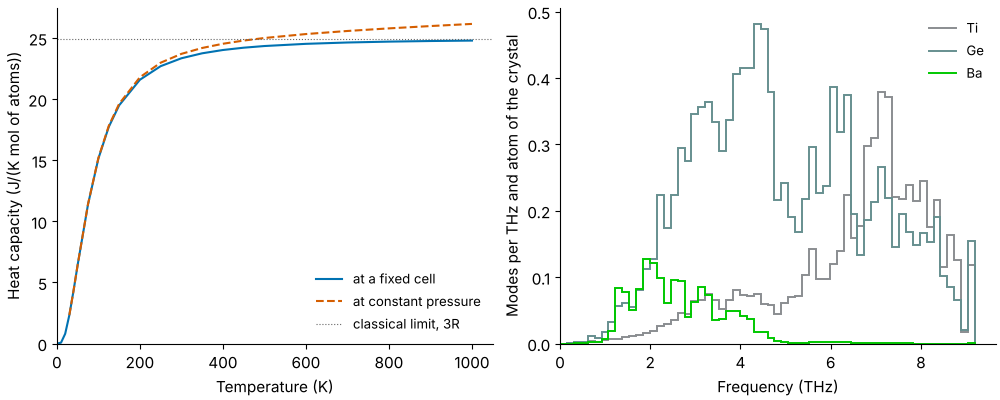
The lattice's heat capacity in S3 (left), and the density of the phonons from which it comes, divided among the elements by their shares of each mode's kinetic energy (right).

#### Stiffness

The cell was strained by ±0.6% in each of the six Voigt directions, with shears as engineering strains, and its atoms were relaxed each time. x, y and z are the Cartesian axes in which the conventional cell's unit vectors are a = (1.000, 0.000, 0.000), b = (0.000, −1.000, 0.000), c = (0.000, 0.000, −1.000). Stresses are in GPa, and positive in tension.

| Strain | xx | yy | zz | yz | xz | xy | Energy (meV/atom) | Largest shift (Å) |
| --- | --- | --- | --- | --- | --- | --- | --- | --- |
| +xx | 0.883 | 0.365 | 0.323 | 0.000 | 0.000 | 0.000 | 0.307 | 0.008 |
| −xx | −0.912 | −0.386 | −0.335 | 0.000 | 0.000 | 0.000 | 0.314 | 0.008 |
| +yy | 0.365 | 1.004 | 0.288 | 0.000 | 0.000 | 0.000 | 0.350 | 0.007 |
| −yy | −0.380 | −1.027 | −0.299 | 0.000 | 0.000 | 0.000 | 0.355 | 0.008 |
| +zz | 0.321 | 0.285 | 0.809 | 0.000 | 0.000 | 0.000 | 0.282 | 0.015 |
| −zz | −0.339 | −0.300 | −0.845 | 0.000 | 0.000 | 0.000 | 0.290 | 0.015 |
| +yz | −0.001 | −0.002 | −0.004 | 0.270 | 0.000 | 0.000 | 0.093 | 0.015 |
| −yz | −0.001 | −0.002 | −0.004 | −0.270 | 0.000 | 0.000 | 0.093 | 0.015 |
| +xz | −0.003 | −0.002 | −0.006 | 0.000 | 0.301 | 0.000 | 0.104 | 0.014 |
| −xz | −0.003 | −0.002 | −0.006 | 0.000 | −0.301 | 0.000 | 0.104 | 0.014 |
| +xy | −0.007 | −0.008 | −0.002 | 0.000 | 0.000 | 0.515 | 0.178 | 0.007 |
| −xy | −0.007 | −0.008 | −0.002 | 0.000 | 0.000 | −0.515 | 0.178 | 0.007 |

Each column of the stiffness is the difference between two such stresses over 0.012. So C₁₁ = (0.883 − (−0.912))/0.012 = 149.6 GPa. Making the matrix symmetric and giving it the relaxed structure's symmetry changes no entry by more than 0.3 GPa.

| C (GPa) | xx | yy | zz | yz | xz | xy |
| --- | --- | --- | --- | --- | --- | --- |
| xx | 149.6 | 62.4 | 54.9 | 0.0 | 0.0 | 0.0 |
| yy | 62.4 | 169.3 | 48.9 | 0.0 | 0.0 | 0.0 |
| zz | 54.9 | 48.9 | 137.9 | 0.0 | 0.0 | 0.0 |
| yz | 0.0 | 0.0 | 0.0 | 45.0 | 0.0 | 0.0 |
| xz | 0.0 | 0.0 | 0.0 | 0.0 | 50.2 | 0.0 |
| xy | 0.0 | 0.0 | 0.0 | 0.0 | 0.0 | 85.8 |

Its least eigenvalue is 45.0 GPa, so it resists every strain. Its inverse is the compliance S, and one over the sum of S's upper left nine entries is the static bulk modulus under even pressure, 86.8 GPa.

#### Grüneisen parameters

The force constants were calculated again in each of the twelve strained cells. A mode with eigenvector e and angular frequency ω then has γᵢ = −⟨e|∂D/∂εᵢ|e⟩/(2ω²) = −∂ln ω/∂εᵢ, where D is the dynamical matrix, and its volume parameter is the mean of γ along x, y and z. The optical modes at Γ are these. Each tensor is given the relaxed structure's symmetry, since a supercell can have less. Modes within 0.005 THz share their mean.

| Mode | THz | Mostly | γ xx | γ yy | γ zz | γ volume |
| --- | --- | --- | --- | --- | --- | --- |
| 4 | 1.22 | Ge 63% | 0.55 | 0.87 | 1.37 | 0.93 |
| 5 | 1.33 | Ge 63% | 1.90 | 1.44 | 3.90 | 2.41 |
| 6 | 1.57 | Ba 47% | 1.41 | 0.89 | 3.24 | 1.85 |
| 7 | 1.66 | Ge 72% | 1.09 | 2.01 | 3.62 | 2.24 |
| 8 | 1.85 | Ba 80% | 1.69 | 0.86 | 2.39 | 1.64 |
| 9 | 2.05 | Ge 46% | 0.78 | 1.04 | 5.40 | 2.41 |
| 10 | 2.12 | Ge 54% | 1.97 | 1.64 | 2.17 | 1.93 |
| 11 | 2.25 | Ge 75% | 1.03 | 1.55 | 1.29 | 1.29 |
| 12 | 2.29 | Ba 52% | 1.38 | 0.35 | 3.63 | 1.79 |
| 13 | 2.47 | Ge 73% | 1.33 | 0.37 | 3.22 | 1.64 |
| 14 | 2.51 | Ge 99% | −0.01 | 0.55 | 4.23 | 1.59 |
| 15 | 2.73 | Ge 57% | 1.40 | 1.77 | 2.56 | 1.91 |
| 16 | 2.77 | Ge 83% | 2.38 | 0.86 | 2.05 | 1.77 |
| 17 | 3.02 | Ge 80% | 0.07 | −1.54 | 1.91 | 0.14 |
| 18 | 3.08 | Ba 53% | 0.87 | 1.59 | 1.13 | 1.20 |
| 19 | 3.22 | Ge 56% | 0.75 | 1.39 | 3.39 | 1.84 |
| 20 | 3.28 | Ge 78% | 0.72 | 1.90 | 1.08 | 1.24 |
| 21 | 3.30 | Ge 73% | 1.26 | 0.55 | 2.03 | 1.28 |
| 22 | 3.35 | Ge 80% | 2.85 | 0.86 | 2.45 | 2.05 |
| 23 | 3.46 | Ge 100% | 1.87 | 1.79 | 1.91 | 1.86 |
| 24 | 3.60 | Ge 91% | 1.07 | 1.14 | 1.09 | 1.10 |
| 25 | 3.80 | Ge 77% | 1.94 | 1.63 | 0.77 | 1.45 |
| 26 | 3.96 | Ge 73% | 1.53 | 1.60 | 1.14 | 1.42 |
| 27 | 3.96 | Ge 71% | 1.53 | 1.60 | 1.14 | 1.42 |
| 28 | 4.01 | Ge 88% | 2.19 | 1.40 | −0.04 | 1.18 |
| 29 | 4.11 | Ge 80% | 0.70 | 1.62 | 1.22 | 1.18 |
| 30 | 4.38 | Ge 86% | 1.34 | 1.38 | 0.78 | 1.16 |
| 31 | 4.41 | Ge 52% | 0.84 | 4.09 | 0.56 | 1.83 |
| 32 | 4.46 | Ge 92% | 1.66 | −0.10 | 1.94 | 1.17 |
| 33 | 4.63 | Ge 78% | 0.78 | 1.30 | 1.92 | 1.33 |
| 34 | 4.83 | Ge 95% | 1.88 | 2.98 | 0.17 | 1.68 |
| 35 | 4.84 | Ge 96% | 1.36 | 2.61 | 0.39 | 1.45 |
| 36 | 4.87 | Ge 81% | 0.03 | 0.26 | 2.65 | 0.98 |
| 37 | 4.88 | Ge 87% | 2.07 | 2.59 | 0.43 | 1.70 |
| 38 | 5.08 | Ge 96% | 2.30 | 2.28 | 0.14 | 1.57 |
| 39 | 5.13 | Ge 74% | 2.79 | 2.48 | 1.14 | 2.14 |
| 40 | 5.16 | Ge 97% | 1.62 | 1.61 | 1.12 | 1.45 |
| 41 | 5.47 | Ge 69% | 0.94 | 0.82 | 1.56 | 1.11 |
| 42 | 5.48 | Ge 63% | 2.75 | 1.34 | 1.49 | 1.86 |
| 43 | 5.78 | Ge 83% | 1.79 | 1.86 | 0.68 | 1.44 |
| 44 | 5.94 | Ge 77% | 0.94 | 1.49 | 0.97 | 1.13 |
| 45 | 5.99 | Ge 88% | 1.63 | 1.38 | 1.21 | 1.41 |
| 46 | 6.07 | Ge 94% | 2.46 | 2.95 | 0.31 | 1.91 |
| 47 | 6.19 | Ti 75% | 1.61 | 2.50 | 0.48 | 1.53 |
| 48 | 6.20 | Ge 96% | 1.44 | 1.26 | 2.09 | 1.60 |
| 49 | 6.26 | Ge 95% | 3.04 | 2.56 | 0.38 | 1.99 |
| 50 | 6.28 | Ge 90% | 1.57 | 1.37 | 1.39 | 1.44 |
| 51 | 6.42 | Ge 65% | 1.30 | 1.43 | 1.04 | 1.26 |
| 52 | 6.44 | Ti 99% | 1.73 | 2.92 | 0.63 | 1.76 |
| 53 | 6.54 | Ti 64% | 1.69 | 2.26 | 0.85 | 1.60 |
| 54 | 6.73 | Ti 88% | 2.11 | 2.18 | 0.82 | 1.70 |
| 55 | 6.74 | Ti 55% | 0.80 | 0.61 | 2.00 | 1.13 |
| 56 | 6.78 | Ti 53% | 1.94 | 1.74 | 1.34 | 1.67 |
| 57 | 6.79 | Ge 50% | 1.94 | 1.74 | 1.34 | 1.67 |
| 58 | 6.84 | Ti 67% | 1.28 | 1.08 | 1.47 | 1.28 |
| 59 | 6.90 | Ge 100% | 1.47 | 1.11 | 2.03 | 1.53 |
| 60 | 6.94 | Ti 72% | 1.89 | 2.61 | 0.95 | 1.81 |
| 61 | 7.14 | Ti 89% | 2.51 | 2.22 | 0.88 | 1.87 |
| 62 | 7.14 | Ti 83% | 2.51 | 2.22 | 0.88 | 1.87 |
| 63 | 7.42 | Ti 73% | 1.23 | 1.46 | 1.41 | 1.37 |
| 64 | 7.52 | Ti 82% | 1.47 | 2.30 | 1.12 | 1.63 |
| 65 | 7.53 | Ge 70% | 1.47 | 2.30 | 1.12 | 1.63 |
| 66 | 7.57 | Ge 71% | 1.14 | 1.28 | 1.14 | 1.19 |
| 67 | 7.77 | Ti 64% | 2.31 | 2.68 | 0.65 | 1.88 |
| 68 | 7.83 | Ti 53% | 2.68 | 1.53 | 1.30 | 1.84 |
| 69 | 7.95 | Ti 75% | 1.64 | 2.16 | 1.29 | 1.70 |
| 70 | 7.98 | Ti 68% | 1.53 | 2.42 | 0.78 | 1.57 |
| 71 | 8.00 | Ti 51% | 1.21 | 0.66 | 1.54 | 1.14 |
| 72 | 8.04 | Ti 70% | 1.87 | 2.66 | 0.64 | 1.72 |
| 73 | 8.27 | Ge 56% | 2.05 | 2.21 | 0.76 | 1.68 |
| 74 | 8.41 | Ge 51% | 1.23 | 1.21 | 1.29 | 1.24 |
| 75 | 8.54 | Ti 66% | 1.56 | 2.27 | 0.69 | 1.51 |
| 76 | 8.61 | Ge 57% | 1.62 | 1.76 | 0.66 | 1.34 |
| 77 | 8.73 | Ti 83% | 1.08 | 1.14 | 2.03 | 1.42 |
| 78 | 9.17 | Ge 60% | 0.77 | 1.30 | 1.65 | 1.24 |

Over the whole mesh, with the branches numbered by frequency at each wave vector:

| Branch | Range (THz) | Mean γ | Its standard deviation | Heat capacity at 300 K (k) | Mostly |
| --- | --- | --- | --- | --- | --- |
| 1 | 0.30 to 1.57 | 1.82 | 0.71 | 0.996 | Ba 58% |
| 2 | 0.33 to 2.04 | 1.86 | 0.50 | 0.994 | Ba 54% |
| 3 | 0.60 to 2.18 | 1.21 | 0.73 | 0.993 | Ge 47% |
| 4 | 0.96 to 2.22 | 1.43 | 0.47 | 0.992 | Ge 57% |
| 5 | 1.11 to 2.42 | 1.09 | 0.61 | 0.991 | Ge 61% |
| 6 | 1.57 to 2.69 | 1.24 | 0.51 | 0.989 | Ge 55% |
| 7 | 1.68 to 2.81 | 1.16 | 0.58 | 0.988 | Ge 62% |
| 8 | 1.82 to 2.92 | 1.39 | 0.28 | 0.987 | Ge 65% |
| 9 | 1.94 to 3.00 | 1.45 | 0.31 | 0.986 | Ge 69% |
| 10 | 2.05 to 3.10 | 1.28 | 0.43 | 0.985 | Ge 69% |
| 11 | 2.19 to 3.13 | 1.34 | 0.25 | 0.984 | Ge 72% |
| 12 | 2.27 to 3.21 | 1.15 | 0.39 | 0.983 | Ge 69% |
| 13 | 2.50 to 3.24 | 1.29 | 0.25 | 0.982 | Ge 74% |
| 14 | 2.53 to 3.49 | 1.38 | 0.23 | 0.981 | Ge 71% |
| 15 | 2.65 to 3.54 | 1.38 | 0.24 | 0.980 | Ge 70% |
| 16 | 2.80 to 3.57 | 1.28 | 0.22 | 0.979 | Ge 75% |
| 17 | 2.87 to 3.69 | 1.27 | 0.24 | 0.977 | Ge 73% |
| 18 | 3.11 to 3.80 | 1.28 | 0.19 | 0.976 | Ge 73% |
| 19 | 3.17 to 3.86 | 1.33 | 0.18 | 0.975 | Ge 74% |
| 20 | 3.22 to 3.87 | 1.25 | 0.18 | 0.974 | Ge 74% |
| 21 | 3.27 to 3.94 | 1.35 | 0.14 | 0.973 | Ge 74% |
| 22 | 3.31 to 3.96 | 1.36 | 0.22 | 0.972 | Ge 75% |
| 23 | 3.43 to 4.00 | 1.37 | 0.18 | 0.970 | Ge 75% |
| 24 | 3.47 to 4.06 | 1.31 | 0.22 | 0.969 | Ge 78% |
| 25 | 3.62 to 4.16 | 1.40 | 0.15 | 0.968 | Ge 76% |
| 26 | 3.72 to 4.21 | 1.37 | 0.14 | 0.967 | Ge 75% |
| 27 | 3.77 to 4.30 | 1.38 | 0.11 | 0.965 | Ge 76% |
| 28 | 3.90 to 4.32 | 1.37 | 0.15 | 0.964 | Ge 79% |
| 29 | 4.00 to 4.40 | 1.37 | 0.14 | 0.963 | Ge 82% |
| 30 | 4.05 to 4.49 | 1.40 | 0.10 | 0.961 | Ge 84% |
| 31 | 4.15 to 4.56 | 1.36 | 0.14 | 0.960 | Ge 84% |
| 32 | 4.26 to 4.67 | 1.33 | 0.14 | 0.959 | Ge 85% |
| 33 | 4.34 to 4.76 | 1.36 | 0.14 | 0.958 | Ge 87% |
| 34 | 4.36 to 4.80 | 1.31 | 0.14 | 0.956 | Ge 88% |
| 35 | 4.47 to 4.91 | 1.33 | 0.11 | 0.955 | Ge 86% |
| 36 | 4.58 to 5.02 | 1.40 | 0.18 | 0.953 | Ge 82% |
| 37 | 4.65 to 5.18 | 1.40 | 0.14 | 0.951 | Ge 78% |
| 38 | 4.67 to 5.33 | 1.41 | 0.17 | 0.948 | Ge 78% |
| 39 | 4.86 to 5.38 | 1.41 | 0.17 | 0.946 | Ge 75% |
| 40 | 4.95 to 5.54 | 1.50 | 0.15 | 0.942 | Ge 72% |
| 41 | 5.29 to 5.62 | 1.46 | 0.16 | 0.939 | Ge 68% |
| 42 | 5.39 to 5.72 | 1.60 | 0.17 | 0.937 | Ge 64% |
| 43 | 5.44 to 5.80 | 1.49 | 0.14 | 0.935 | Ge 68% |
| 44 | 5.53 to 5.91 | 1.46 | 0.16 | 0.933 | Ge 67% |
| 45 | 5.64 to 5.99 | 1.56 | 0.11 | 0.930 | Ge 71% |
| 46 | 5.85 to 6.10 | 1.62 | 0.12 | 0.927 | Ge 77% |
| 47 | 5.90 to 6.19 | 1.62 | 0.10 | 0.925 | Ge 73% |
| 48 | 6.05 to 6.21 | 1.59 | 0.09 | 0.924 | Ge 75% |
| 49 | 6.11 to 6.40 | 1.62 | 0.11 | 0.922 | Ge 70% |
| 50 | 6.22 to 6.42 | 1.55 | 0.15 | 0.919 | Ge 61% |
| 51 | 6.27 to 6.53 | 1.60 | 0.11 | 0.918 | Ge 61% |
| 52 | 6.32 to 6.68 | 1.67 | 0.13 | 0.916 | Ge 58% |
| 53 | 6.38 to 6.68 | 1.72 | 0.10 | 0.914 | Ge 61% |
| 54 | 6.48 to 6.82 | 1.60 | 0.18 | 0.911 | Ti 55% |
| 55 | 6.52 to 6.90 | 1.62 | 0.20 | 0.908 | Ti 59% |
| 56 | 6.68 to 6.98 | 1.62 | 0.22 | 0.906 | Ti 62% |
| 57 | 6.75 to 7.05 | 1.65 | 0.18 | 0.904 | Ti 63% |
| 58 | 6.85 to 7.20 | 1.61 | 0.19 | 0.902 | Ti 58% |
| 59 | 6.88 to 7.22 | 1.64 | 0.15 | 0.900 | Ti 57% |
| 60 | 7.00 to 7.26 | 1.64 | 0.19 | 0.898 | Ti 56% |
| 61 | 7.05 to 7.32 | 1.60 | 0.15 | 0.897 | Ti 61% |
| 62 | 7.08 to 7.37 | 1.64 | 0.14 | 0.896 | Ti 64% |
| 63 | 7.13 to 7.43 | 1.58 | 0.13 | 0.894 | Ti 64% |
| 64 | 7.19 to 7.62 | 1.60 | 0.13 | 0.891 | Ti 62% |
| 65 | 7.26 to 7.67 | 1.62 | 0.12 | 0.889 | Ti 59% |
| 66 | 7.33 to 7.78 | 1.69 | 0.13 | 0.887 | Ti 52% |
| 67 | 7.51 to 7.82 | 1.71 | 0.13 | 0.884 | Ti 55% |
| 68 | 7.55 to 7.86 | 1.67 | 0.13 | 0.881 | Ti 56% |
| 69 | 7.58 to 7.96 | 1.50 | 0.13 | 0.879 | Ti 58% |
| 70 | 7.87 to 8.12 | 1.56 | 0.18 | 0.874 | Ti 60% |
| 71 | 7.97 to 8.26 | 1.66 | 0.10 | 0.872 | Ti 61% |
| 72 | 8.02 to 8.30 | 1.60 | 0.11 | 0.870 | Ti 54% |
| 73 | 8.15 to 8.41 | 1.67 | 0.07 | 0.866 | Ti 53% |
| 74 | 8.22 to 8.47 | 1.60 | 0.13 | 0.863 | Ti 52% |
| 75 | 8.32 to 8.78 | 1.56 | 0.08 | 0.859 | Ti 56% |
| 76 | 8.56 to 8.80 | 1.40 | 0.11 | 0.853 | Ti 62% |
| 77 | 8.71 to 9.19 | 1.41 | 0.05 | 0.849 | Ti 62% |
| 78 | 9.17 to 9.20 | 1.24 | 0.01 | 0.838 | Ge 57% |

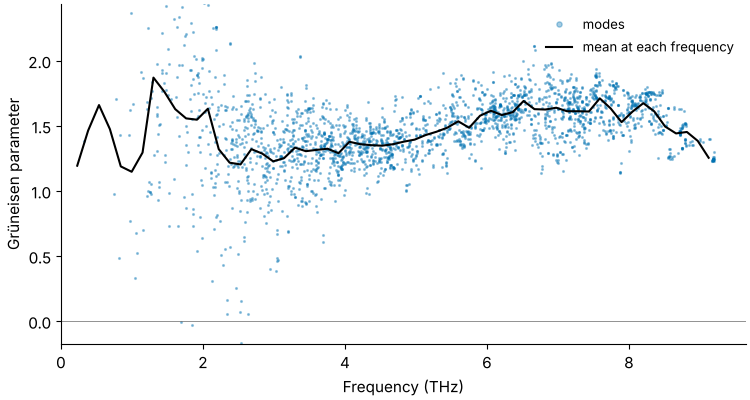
The volume Grüneisen parameters of 2,500 modes of S3 picked at random from the mesh, of which 22 lie outside the plot. A positive one softens as the crystal swells. Modes with a negative one hold 0.2% of the heat capacity at 300 K.

#### Expansion to first order

Warming at a fixed cell builds up a thermal pressure, positive in compression, whose slope with temperature is Σ c·γᵢ/V over the modes, where c is a mode's heat capacity. Letting the cell yield turns that into α = S·Σ c·γ/V. At 300 K, Cv = 2.8077 k per atom and V = 18.498 Å³ per atom, so Cv/V = 2.0956 MPa/K.

| Direction | γ, weighted by heat capacity | Thermal pressure's slope (MPa/K) | α (10⁻⁶/K) |
| --- | --- | --- | --- |
| xx | 1.554 | 3.257 | 13.24 |
| yy | 1.490 | 3.122 | 10.20 |
| zz | 1.352 | 2.834 | 11.67 |
| yz | 0.000 | 0.000 | 0.00 |
| xz | 0.000 | 0.000 | 0.00 |
| xy | 0.000 | 0.000 | 0.00 |

The first three add up to a volume coefficient of 35.1×10⁻⁶/K, and the shears are engineering strains. The tensor's principal values are 10.2, 11.7, 13.2×10⁻⁶/K. Zero-point motion alone swells the static cell by 0.48% in volume. The heat capacity at constant pressure adds T·V·α·C·α, which is 0.0434 k per atom at 300 K.

| T (K) | γ = αBV/Cv | α along a (10⁻⁶/K) | along b | along c | α volume | Volume over the static one (%) | Cp (J/(K mol of atoms)) |
| --- | --- | --- | --- | --- | --- | --- | --- |
| 30 | 1.498 | −0.05 | 0.49 | 3.16 | 3.61 | 0.482 | 2.329 |
| 40 | 1.452 | 0.72 | 1.04 | 4.70 | 6.46 | 0.487 | 4.302 |
| 50 | 1.436 | 1.82 | 1.78 | 5.94 | 9.54 | 0.495 | 6.430 |
| 75 | 1.434 | 4.93 | 3.93 | 8.04 | 16.89 | 0.528 | 11.411 |
| 100 | 1.440 | 7.48 | 5.78 | 9.29 | 22.55 | 0.578 | 15.190 |
| 125 | 1.445 | 9.28 | 7.13 | 10.08 | 26.49 | 0.639 | 17.814 |
| 150 | 1.448 | 10.52 | 8.08 | 10.59 | 29.19 | 0.709 | 19.618 |
| 200 | 1.452 | 12.00 | 9.22 | 11.18 | 32.40 | 0.864 | 21.792 |
| 250 | 1.453 | 12.78 | 9.84 | 11.49 | 34.11 | 1.031 | 22.982 |
| 300 | 1.454 | 13.24 | 10.20 | 11.67 | 35.11 | 1.204 | 23.706 |
| 350 | 1.455 | 13.52 | 10.43 | 11.78 | 35.73 | 1.381 | 24.187 |
| 400 | 1.455 | 13.71 | 10.58 | 11.85 | 36.15 | 1.561 | 24.532 |
| 450 | 1.456 | 13.85 | 10.69 | 11.91 | 36.44 | 1.742 | 24.794 |
| 500 | 1.456 | 13.94 | 10.76 | 11.94 | 36.65 | 1.925 | 25.003 |
| 600 | 1.456 | 14.07 | 10.86 | 11.99 | 36.92 | 2.293 | 25.326 |
| 700 | 1.456 | 14.15 | 10.92 | 12.02 | 37.09 | 2.663 | 25.578 |
| 800 | 1.456 | 14.20 | 10.97 | 12.04 | 37.20 | 3.035 | 25.790 |
| 900 | 1.456 | 14.23 | 10.99 | 12.05 | 37.28 | 3.407 | 25.980 |
| 1000 | 1.456 | 14.26 | 11.01 | 12.06 | 37.33 | 3.780 | 26.156 |

Under 30 K the mesh is too coarse for the few modes that count.

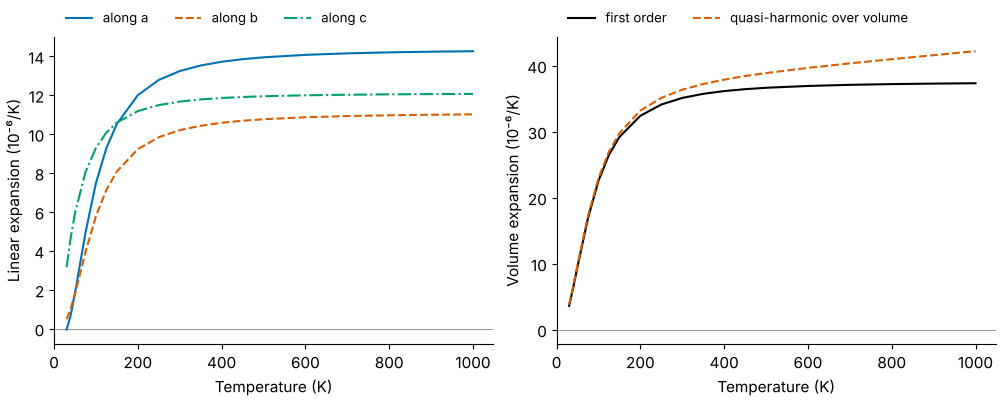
The coefficients of thermal expansion of S3, along the conventional cell's axes to first order (left) and of its volume (right). The quasi-harmonic curve ends where its least free energy leaves the volumes in the fit, or at 1,000 K.

#### The quasi-harmonic approximation over volume

At each of these volumes the cell's shape and the atoms were relaxed in the static potential, and the phonons were calculated again. Energies are in meV per atom, the static one being measured from the static minimum.

| Change (%) | Volume (Å³/atom) | Static energy | Static pressure (GPa) | Lowest mode (THz) | Mean (THz) | Phonons' free energy at 0 K | 300 K | 600 K | 900 K | In the fit |
| --- | --- | --- | --- | --- | --- | --- | --- | --- | --- | --- |
| −3.5 | 17.851 | 6.57 | 3.358 | 0.31 | 5.534 | 34.33 | −14.04 | −139.93 | −305.45 | yes |
| −2.0 | 18.128 | 2.09 | 1.841 | 0.30 | 5.405 | 33.53 | −16.02 | −143.69 | −311.04 | yes |
| −1.0 | 18.313 | 0.51 | 0.892 | 0.30 | 5.328 | 33.05 | −17.15 | −145.84 | −314.23 | yes |
| 0.0 | 18.498 | 0.00 | 0.000 | 0.30 | 5.250 | 32.57 | −18.34 | −148.11 | −317.60 | yes |
| 1.0 | 18.683 | 0.49 | −0.843 | 0.30 | 5.175 | 32.10 | −19.53 | −150.37 | −320.96 | yes |
| 2.0 | 18.868 | 1.93 | −1.637 | 0.29 | 5.101 | 31.65 | −20.71 | −152.62 | −324.30 | yes |
| 3.5 | 19.146 | 5.73 | −2.739 | 0.29 | 4.994 | 30.98 | −22.48 | −156.00 | −329.33 | yes |
| 5.0 | 19.423 | 11.35 | −3.731 | 0.28 | 4.891 | 30.34 | −24.23 | −159.36 | −334.33 | yes |
| 7.0 | 19.793 | 21.34 | −4.888 | 0.27 | 4.764 | 29.55 | −26.47 | −163.68 | −340.75 | yes |
| 9.5 | 20.256 | 37.22 | −6.061 | 0.24 | 4.624 | 28.69 | −29.02 | −168.59 | −348.08 | yes |

The static energy is fitted by a third-order Birch–Murnaghan curve, which gives the calculated pressures within 0.07 GPa, and the phonons' free energy by a parabola, which misses it at 300 K by at most 0.086 meV per atom. Their sum F is least at the equilibrium volume. There B = V·∂²F/∂V², α = (∂s/∂V)/B with s the entropy, and Cp = Cv + T·V·B·α².

| T (K) | Volume (Å³/atom) | B (GPa) | α volume (10⁻⁶/K) | The same to first order | Cp (J/(K mol of atoms)) |
| --- | --- | --- | --- | --- | --- |
| 0 | 18.5832 | 86.0 | 0.0 | 0.0 | 0.000 |
| 50 | 18.5868 | 85.8 | 9.8 | 9.5 | 6.508 |
| 75 | 18.5928 | 85.6 | 17.2 | 16.9 | 11.514 |
| 100 | 18.6024 | 85.4 | 23.0 | 22.6 | 15.297 |
| 125 | 18.6138 | 85.1 | 27.0 | 26.5 | 17.914 |
| 150 | 18.6271 | 84.7 | 29.8 | 29.2 | 19.710 |
| 200 | 18.6565 | 84.1 | 33.2 | 32.4 | 21.870 |
| 250 | 18.6884 | 83.4 | 35.1 | 34.1 | 23.049 |
| 300 | 18.7220 | 82.7 | 36.4 | 35.1 | 23.767 |
| 350 | 18.7563 | 82.0 | 37.2 | 35.7 | 24.246 |
| 400 | 18.7918 | 81.3 | 37.9 | 36.1 | 24.590 |
| 450 | 18.8279 | 80.6 | 38.4 | 36.4 | 24.853 |
| 500 | 18.8639 | 79.9 | 38.9 | 36.6 | 25.065 |
| 600 | 18.9385 | 78.5 | 39.7 | 36.9 | 25.399 |
| 700 | 19.0142 | 77.1 | 40.3 | 37.1 | 25.665 |
| 800 | 19.0918 | 75.8 | 41.0 | 37.2 | 25.898 |
| 900 | 19.1705 | 74.4 | 41.6 | 37.3 | 26.112 |
| 1000 | 19.2511 | 73.1 | 42.2 | 37.3 | 26.316 |

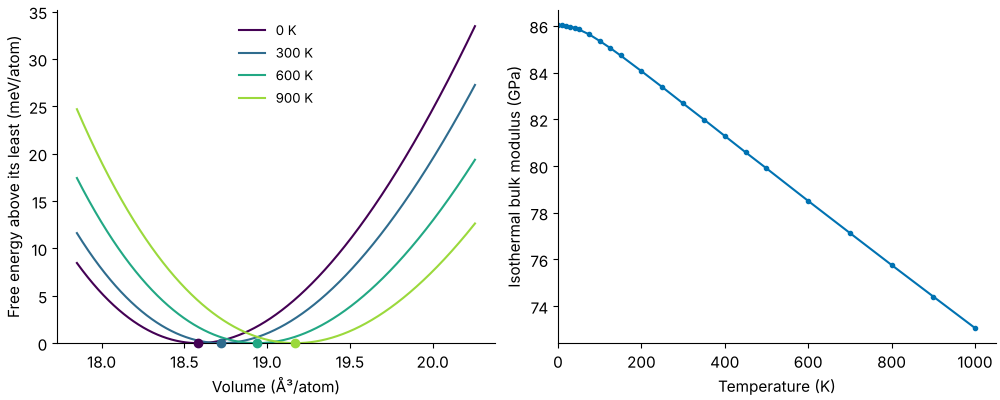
The fitted quasi-harmonic free energy of S3 against volume, each curve measured from its own lowest value, with a dot on each minimum that lies inside the range (left). The bulk modulus is the curvature at the minimum (right).

#### Error bars

The first-order calculation was repeated with a supercell of 1014 atoms, a mesh of 14×6×2 and strains of ±1.0%. Its lowest mode is 0.50 THz. At 300 K the two runs give the following.

| Run | α along a (10⁻⁶/K) | along b | along c | α volume | γ = αBV/Cv | Static B (GPa) | Cp (J/(K mol of atoms)) | Entropy (J/(K mol of atoms)) |
| --- | --- | --- | --- | --- | --- | --- | --- | --- |
| Main | 13.24 | 10.20 | 11.67 | 35.11 | 1.45 | 86.81 | 23.71 | 32.51 |
| Repeated | 12.07 | 11.57 | 11.05 | 34.68 | 1.44 | 86.88 | 23.70 | 32.50 |

The fit over volume was repeated without an outer volume.

| Fit | B (GPa) | α volume (10⁻⁶/K) |
| --- | --- | --- |
| All volumes | 82.68 | 36.36 |
| Without the smallest | 83.20 | 36.01 |
| Without the largest | 82.26 | 36.59 |

The potential was tested against r²SCAN+rVV10 in a cell of 26 atoms of S3, at rest and with every atom moved at random by about 0.06 Å along each axis, one way and then the opposite way. The part of the forces that changes sign is harmonic, and the part that keeps its sign is anharmonic.

| Part | DFT's rms force (eV/Å) | The potential's over DFT's, by least squares | Rms miss |
| --- | --- | --- | --- |
| Harmonic | 0.5412 | 1.02 | 6% |
| Anharmonic | 0.0851 | 0.99 | 17% |

Scaling each set of constants to match DFT gives a further row. The expansion goes as the cubic constants over the square of the harmonic ones, γ as their plain ratio, B as the harmonic ones, and the entropy as −1.5R times their logarithm.

| Value | Source | Arithmetic | Change |
| --- | --- | --- | --- |
| Volume expansion, first order (10⁻⁶/K) | supercell, mesh and strain | 34.68 − 35.11 | −0.43 |
| Volume expansion, first order (10⁻⁶/K) | the two theories | 36.36 − 35.11 | 1.25 |
| Volume expansion, first order (10⁻⁶/K) | the overall force ratio to DFT | 35.11 × (1.02²/0.99 − 1) | 1.79 |
| Volume expansion, quasi-harmonic over volume (10⁻⁶/K) | the two theories | 35.11 − 36.36 | −1.25 |
| Volume expansion, quasi-harmonic over volume (10⁻⁶/K) | the fit's range | 36.01 − 36.36 | −0.35 |
| Volume expansion, quasi-harmonic over volume (10⁻⁶/K) | the overall force ratio to DFT | 36.36 × (1.02²/0.99 − 1) | 1.85 |
| Grüneisen parameter, αBV/Cv | supercell, mesh and strain | 1.44 − 1.45 | −0.01 |
| Grüneisen parameter, αBV/Cv | the two theories | 1.25 × 0.0414, which is BV/Cv in 10⁶ K | 0.05 |
| Grüneisen parameter, αBV/Cv | the overall force ratio to DFT | 1.45 × (1.02/0.99 − 1) | 0.04 |
| Cp (J/(K mol of atoms)) | supercell, mesh and strain | 23.70 − 23.71 | −0.01 |
| Cp (J/(K mol of atoms)) | the expansion's bar | 2 × 2.23/35.11 × 0.36, which is Cp − Cv | 0.05 |
| Vibrational entropy (J/(K mol of atoms)) | supercell, mesh and strain | 32.50 − 32.51 | −0.01 |
| Vibrational entropy (J/(K mol of atoms)) | the overall force ratio to DFT | 1.5R × ln 1.02 | 0.25 |
| Static bulk modulus (GPa) | supercell, mesh and strain | 86.88 − 86.81 | 0.07 |
| Static bulk modulus (GPa) | the overall force ratio to DFT | 86.81 × (1/1.02 − 1) | −1.70 |
| Bulk modulus, quasi-harmonic over volume (GPa) | the fit's range | 83.20 − 82.68 | 0.52 |
| Bulk modulus, quasi-harmonic over volume (GPa) | the overall force ratio to DFT | 82.68 × (1/1.02 − 1) | −1.62 |

A value's bar is the root of the sum of the squares of its changes, and at least one in the last place that is printed.

### The polymorph's values

| At 300 K | Value | Error bar | The bar covers |
| --- | --- | --- | --- |
| Volume expansion, first order (10⁻⁶/K) | 35.1 | ±2.2 | supercell, mesh and strain; the two theories; the overall force ratio to DFT |
| Volume expansion, quasi-harmonic over volume (10⁻⁶/K) | 36.4 | ±2.3 | the two theories; the fit's range; the overall force ratio to DFT |
| Grüneisen parameter, αBV/Cv | 1.45 | ±0.06 | supercell, mesh and strain; the two theories; the overall force ratio to DFT |
| Cp (J/(K mol of atoms)) | 23.71 | ±0.05 | supercell, mesh and strain; the expansion's bar |
| Vibrational entropy (J/(K mol of atoms)) | 32.51 | ±0.25 | supercell, mesh and strain; the overall force ratio to DFT |
| Static bulk modulus (GPa) | 86.8 | ±1.7 | supercell, mesh and strain; the overall force ratio to DFT |
| Bulk modulus, quasi-harmonic over volume (GPa) | 82.7 | ±1.7 | the fit's range; the overall force ratio to DFT |
| Cp (J/(g K)) | 0.339 | ±0.001 | supercell, mesh and strain; the expansion's bar |
| Debye temperature of the hot limit, from the mean square frequency (K) | 350 | not calculated | nothing |

The linear expansion of S3 at 300 K, to first order and in 10⁻⁶/K, is:

| Run | Along a | Along b | Along c | Least principal value | Middle | Greatest |
| --- | --- | --- | --- | --- | --- | --- |
| Main | 13.2 | 10.2 | 11.7 | 10.2 | 11.7 | 13.2 |
| Repeated with other settings | 12.1 | 11.6 | 11.0 | 11.0 | 11.6 | 12.1 |

No bar covers anharmonicity beyond the quasi-harmonic level or the functional's error. The test against DFT enters only as overall ratios of the forces in a fixed cell, and strains nothing, so the potential's error can be far over these bars, most of all in the bulk modulus. Values above room temperature assume that the phase survives. The electrons' heat capacity is left out.

## Powder patterns and thermal motion of polymorph S3

DFT here is VASP in r²SCAN+rVV10.

The phonons here are calculated in the learned interatomic potential that was used for the structure search.

A powder pattern is how a laboratory would recognise the phase. The lines' places follow from the cell by Bragg's law, λ = 2d sin θ, and their strengths from the structure factor F = Σ f·exp(−2π² g·U·g)·exp(2πi g·r), summed over the atoms. Here g is the reciprocal vector of length 1/d, r an atom's place, U its tensor of mean square displacements, and f its scattering strength. For X-rays f starts at the atomic number and falls with sin θ/λ, and for neutrons it's a fixed length, which doesn't grow with the atomic number. Both come from standard tables for neutral, natural atoms. The wavelength is set to λ = 1.5406 Å (copper Kα₁) throughout.

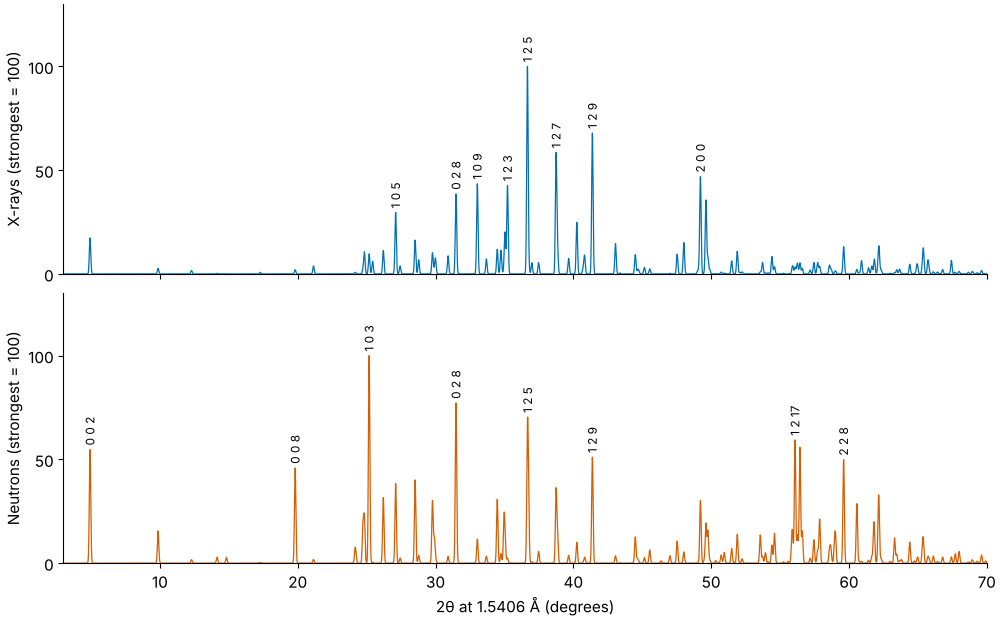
The calculated powder pattern of S3, for X-rays (top) and neutrons (bottom). Lines are given a full width of 0.12°, and some strong peaks are labelled, in the conventional cell of S3, by the reflection that adds the most at their top.

### Polymorph S3

DFT's static cell, in Imm2, has a = 3.682, b = 7.317 and c = 35.685 Å, with α = 90.0°, β = 90.0° and γ = 90.0°. The thermal strain comes from the learned potential's phonons in twelve strained cells. To first order it is the elastic compliance times Σ E·γ/V, where E is a mode's energy with its zero-point part, γ its Grüneisen tensor and V the volume. At 300 K that gives 0.47%, 0.36% and 0.38% along a, b and c. The cell then has a = 3.699, b = 7.343 and c = 35.819 Å, with α = 90.0°, β = 90.0° and γ = 90.0°, which is 1.2% larger in volume. The fractional coordinates are left as DFT's.

#### Thermal motion

An atom of mass m has U = Σ E·e·e*/(m·ω²), averaged over the mesh's wave vectors and summed over the branches, where E is a mode's energy with its zero-point part and e the atom's part of its eigenvector. These come from the learned potential's harmonic phonons, on a mesh of 18×10×4. A finite mesh misses a little of the longest waves' motion. At 300 K the distinct sites have the following, in Å², with B = 8π²U for the mean.

| Element and Wyckoff letter | x | y | z | Least U | Middle | Greatest | Mean U | B |
| --- | --- | --- | --- | --- | --- | --- | --- | --- |
| Ti a | 0.5000 | 0.5000 | 0.5976 | 0.0041 | 0.0049 | 0.0052 | 0.0047 | 0.37 |
| Ti b | 0.5000 | 0.0000 | 0.9064 | 0.0054 | 0.0055 | 0.0057 | 0.0055 | 0.44 |
| Ti d | 0.0000 | 0.7451 | 0.8440 | 0.0064 | 0.0066 | 0.0071 | 0.0067 | 0.53 |
| Ti d | 0.5000 | 0.2517 | 0.9839 | 0.0048 | 0.0051 | 0.0052 | 0.0050 | 0.40 |
| Ti b | 0.5000 | 0.0000 | 0.5997 | 0.0060 | 0.0061 | 0.0062 | 0.0061 | 0.48 |
| Ti a | 0.5000 | 0.5000 | 0.9008 | 0.0056 | 0.0056 | 0.0064 | 0.0059 | 0.46 |
| Ge d | 0.0000 | 0.7462 | 0.6214 | 0.0055 | 0.0061 | 0.0097 | 0.0071 | 0.56 |
| Ge d | 0.0000 | 0.2513 | 0.9159 | 0.0046 | 0.0061 | 0.0068 | 0.0058 | 0.46 |
| Ge d | 0.5000 | 0.7827 | 0.7845 | 0.0055 | 0.0082 | 0.0158 | 0.0098 | 0.78 |
| Ge d | 0.5000 | 0.3187 | 0.6668 | 0.0062 | 0.0078 | 0.0139 | 0.0093 | 0.73 |
| Ge b | 0.5000 | 0.0000 | 0.8358 | 0.0049 | 0.0065 | 0.0081 | 0.0065 | 0.51 |
| Ge a | 0.0000 | 0.0000 | 0.9662 | 0.0047 | 0.0051 | 0.0067 | 0.0055 | 0.43 |
| Ge d | 0.5000 | 0.7515 | 0.5423 | 0.0051 | 0.0056 | 0.0063 | 0.0057 | 0.45 |
| Ge b | 0.0000 | 0.5000 | 0.5413 | 0.0050 | 0.0056 | 0.0057 | 0.0054 | 0.43 |
| Ge a | 0.5000 | 0.5000 | 0.8265 | 0.0050 | 0.0069 | 0.0075 | 0.0065 | 0.51 |
| Ge b | 0.0000 | 0.5000 | 0.9653 | 0.0045 | 0.0052 | 0.0074 | 0.0057 | 0.45 |
| Ge a | 0.0000 | 0.0000 | 0.5421 | 0.0053 | 0.0054 | 0.0065 | 0.0057 | 0.45 |
| Ba b | 0.0000 | 0.5000 | 0.7405 | 0.0080 | 0.0088 | 0.0104 | 0.0091 | 0.72 |
| Ba a | 0.0000 | 0.0000 | 0.7123 | 0.0091 | 0.0091 | 0.0175 | 0.0119 | 0.94 |

| T (K) | Mean U of Ti | Mean U of Ge | Mean U of Ba |
| --- | --- | --- | --- |
| 0 | 0.0019 | 0.0017 | 0.0016 |
| 100 | 0.0025 | 0.0028 | 0.0038 |
| 200 | 0.0040 | 0.0048 | 0.0071 |
| 300 | 0.0057 | 0.0069 | 0.0105 |
| 400 | 0.0075 | 0.0091 | 0.0140 |
| 600 | 0.0110 | 0.0136 | 0.0209 |
| 900 | 0.0164 | 0.0203 | 0.0313 |

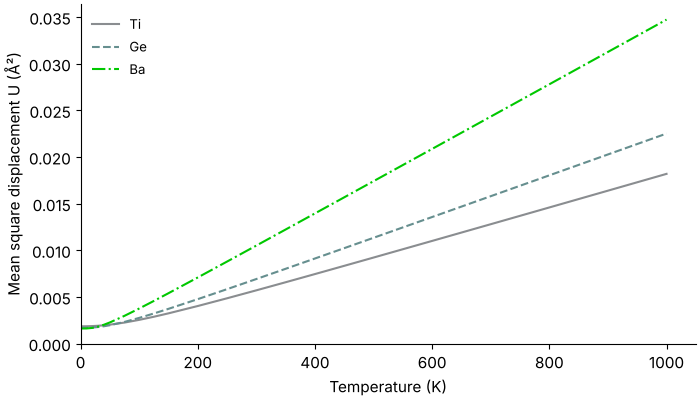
The harmonic mean square displacement along one direction in S3, averaged over directions and over each element's atoms. What remains at 0 K is zero-point motion.

#### The strongest X-ray line, worked through

For 1 2 5, d = 2.4490 Å, so 2θ = 36.67° and sin θ/λ = 0.2042 per Å. Each element's sum is over its atoms in the calculated cell of 26, and holds their phases and thermal factors.

| Element | f (electrons) | Sum, real part | Imaginary part |
| --- | --- | --- | --- |
| Ti | 15.92 | 1.337 | −2.570 |
| Ge | 25.40 | 0.007 | −7.162 |
| Ba | 44.33 | −1.182 | −1.293 |

Adding f times each sum gives |F| = 281.8 electrons. The line's strength is |F|² times the number of equivalent reflections, 8, times the Lorentz and polarisation factor (1 + cos²2θ)/(sin²θ·cos θ) = 17.5. Neutrons have the same form without the factor 1 + cos²2θ.

#### Lines

From 2θ = 3.1° to 70°, 125 distinct reflections reach 1% of the strongest for X-rays or for neutrons. Reflections that overlap are listed apart.

| h k l | d (Å) | 2θ (°) | Equivalents | X-ray F (electrons) | X-ray strength (strongest = 100) | Neutron F (fm) | Neutron strength (strongest = 100) |
| --- | --- | --- | --- | --- | --- | --- | --- |
| 0 0 2 | 17.9097 | 4.93 | 2 | 30.2 | 17.6 | 15.8 | 54.7 |
| 0 0 4 | 8.9548 | 9.87 | 2 | 23.9 | 2.7 | 16.9 | 15.6 |
| 0 1 1 | 7.1935 | 12.29 | 4 | 16.5 | 1.7 | 4.9 | 1.7 |
| 0 1 3 | 6.2549 | 14.15 | 4 | 8.0 | 0.3 | 7.3 | 2.8 |
| 0 0 6 | 5.9699 | 14.83 | 2 | 5.3 | 0.1 | 10.7 | 2.8 |
| 0 0 8 | 4.4774 | 19.81 | 2 | 42.2 | 2.1 | 57.6 | 45.9 |
| 0 1 7 | 4.1983 | 21.15 | 4 | 44.1 | 3.9 | 8.5 | 1.8 |
| 1 0 1 | 3.6798 | 24.17 | 4 | 22.1 | 0.8 | 18.4 | 6.4 |
| 0 2 0 | 3.6716 | 24.22 | 2 | 9.8 | 0.1 | 15.2 | 2.2 |
| 0 2 2 | 3.5968 | 24.73 | 4 | 37.1 | 2.0 | 31.0 | 17.4 |
| 0 0 10 | 3.5819 | 24.84 | 2 | 120.8 | 10.6 | 48.8 | 21.3 |
| 1 0 3 | 3.5337 | 25.18 | 4 | 83.7 | 9.9 | 75.8 | 100.0 |
| 0 1 9 | 3.4990 | 25.44 | 4 | 66.7 | 6.1 | 5.1 | 0.4 |
| 0 2 4 | 3.3971 | 26.21 | 4 | 94.1 | 11.5 | 44.3 | 31.6 |
| 1 0 5 | 3.2870 | 27.11 | 4 | 158.0 | 30.2 | 50.3 | 38.3 |
| 1 1 2 | 3.2490 | 27.43 | 8 | 41.1 | 4.0 | 9.1 | 2.5 |
| 0 2 6 | 3.1274 | 28.52 | 4 | 123.8 | 16.6 | 54.1 | 40.1 |
| 1 1 4 | 3.0996 | 28.78 | 8 | 57.1 | 6.9 | 11.8 | 3.7 |
| 1 0 7 | 2.9980 | 29.78 | 4 | 102.3 | 10.4 | 48.5 | 29.8 |
| 0 0 12 | 2.9849 | 29.91 | 2 | 58.2 | 1.7 | 42.6 | 11.4 |
| 0 1 11 | 2.9767 | 29.99 | 4 | 87.2 | 7.4 | 13.9 | 2.4 |
| 1 1 6 | 2.8907 | 30.91 | 8 | 69.8 | 8.9 | 11.8 | 3.3 |
| 0 2 8 | 2.8391 | 31.49 | 4 | 211.7 | 39.3 | 82.3 | 77.1 |
| 1 0 9 | 2.7096 | 33.03 | 4 | 236.7 | 44.3 | 33.3 | 11.6 |
| 1 1 8 | 2.6584 | 33.69 | 8 | 70.0 | 7.4 | 12.8 | 3.3 |
| 1 2 1 | 2.5991 | 34.48 | 8 | 91.6 | 12.1 | 40.0 | 30.8 |
| 0 1 13 | 2.5797 | 34.75 | 4 | 128.2 | 11.6 | 21.9 | 4.6 |
| 0 2 10 | 2.5639 | 34.97 | 4 | 58.5 | 2.4 | 46.5 | 20.2 |
| 0 0 14 | 2.5585 | 35.04 | 2 | 238.3 | 19.7 | 48.0 | 10.7 |
| 1 2 3 | 2.5460 | 35.22 | 8 | 177.8 | 43.5 | 11.6 | 2.5 |
| 1 2 5 | 2.4490 | 36.67 | 8 | 281.8 | 100.0 | 57.3 | 56.4 |
| 1 0 11 | 2.4443 | 36.74 | 4 | 90.8 | 5.2 | 59.8 | 30.6 |
| 0 3 1 | 2.4420 | 36.77 | 4 | 36.3 | 0.8 | 11.4 | 1.1 |
| 1 1 10 | 2.4285 | 36.99 | 8 | 66.9 | 5.5 | 6.4 | 0.7 |
| 0 3 3 | 2.3978 | 37.48 | 4 | 96.6 | 5.6 | 26.2 | 5.7 |
| 1 2 7 | 2.3222 | 38.75 | 8 | 228.3 | 58.1 | 47.2 | 34.6 |
| 0 3 5 | 2.3162 | 38.85 | 4 | 113.6 | 7.2 | 30.0 | 7.0 |
| 0 2 12 | 2.3161 | 38.85 | 4 | 93.9 | 4.9 | 27.9 | 6.0 |
| 0 1 15 | 2.2709 | 39.66 | 4 | 120.3 | 7.7 | 22.3 | 3.7 |
| 0 0 16 | 2.2387 | 40.25 | 2 | 314.3 | 25.3 | 52.5 | 10.0 |
| 1 1 12 | 2.2149 | 40.70 | 8 | 48.2 | 2.3 | 5.3 | 0.4 |
| 1 0 13 | 2.2098 | 40.80 | 4 | 109.8 | 6.0 | 12.3 | 1.1 |
| 0 3 7 | 2.2081 | 40.83 | 4 | 84.2 | 3.5 | 16.4 | 1.9 |
| 1 2 9 | 2.1802 | 41.38 | 8 | 268.0 | 69.2 | 60.8 | 51.1 |
| 0 2 14 | 2.0991 | 43.06 | 4 | 183.9 | 14.9 | 23.4 | 3.5 |
| 1 2 11 | 2.0346 | 44.49 | 8 | 107.5 | 9.5 | 32.1 | 12.6 |
| 1 3 2 | 2.0282 | 44.64 | 8 | 33.0 | 0.9 | 12.7 | 2.0 |
| 0 1 17 | 2.0253 | 44.71 | 4 | 63.0 | 1.6 | 10.3 | 0.6 |
| 1 0 15 | 2.0063 | 45.16 | 4 | 90.4 | 3.2 | 21.3 | 2.7 |
| 1 3 4 | 1.9903 | 45.54 | 8 | 47.3 | 1.7 | 21.3 | 5.3 |
| 0 0 18 | 1.9900 | 45.55 | 2 | 61.7 | 0.7 | 19.2 | 1.1 |
| 0 3 11 | 1.9566 | 46.37 | 4 | 14.1 | 0.1 | 13.9 | 1.1 |
| 1 3 6 | 1.9315 | 47.01 | 8 | 19.3 | 0.3 | 18.0 | 3.6 |
| 0 2 16 | 1.9114 | 47.53 | 4 | 165.9 | 9.7 | 44.2 | 10.6 |
| 1 2 13 | 1.8933 | 48.01 | 8 | 149.6 | 15.4 | 22.5 | 5.4 |
| 1 3 8 | 1.8574 | 49.00 | 8 | 41.9 | 1.2 | 3.9 | 0.2 |
| 1 1 16 | 1.8533 | 49.12 | 8 | 62.0 | 2.5 | 1.2 | 0.0 |
| 2 0 0 | 1.8497 | 49.22 | 2 | 539.7 | 47.4 | 108.6 | 30.2 |
| 2 0 2 | 1.8399 | 49.50 | 4 | 22.3 | 0.2 | 15.9 | 1.3 |
| 0 4 0 | 1.8358 | 49.62 | 2 | 475.4 | 36.1 | 86.6 | 18.9 |
| 1 0 17 | 1.8309 | 49.76 | 4 | 154.5 | 7.6 | 54.4 | 14.9 |
| 0 4 2 | 1.8262 | 49.90 | 4 | 66.2 | 1.4 | 16.1 | 1.3 |
| 2 0 4 | 1.8115 | 50.33 | 4 | 17.7 | 0.1 | 15.6 | 1.2 |
| 0 4 4 | 1.7984 | 50.72 | 4 | 54.5 | 0.9 | 28.3 | 3.9 |
| 0 0 20 | 1.7910 | 50.95 | 2 | 44.6 | 0.3 | 45.6 | 5.0 |
| 1 3 10 | 1.7735 | 51.49 | 8 | 104.5 | 6.4 | 26.4 | 6.6 |
| 1 2 15 | 1.7606 | 51.89 | 8 | 138.7 | 11.1 | 38.5 | 13.9 |
| 0 2 18 | 1.7495 | 52.25 | 4 | 60.1 | 1.0 | 21.4 | 2.1 |
| 2 0 8 | 1.7096 | 53.56 | 4 | 33.7 | 0.3 | 54.9 | 13.4 |
| 1 1 18 | 1.7046 | 53.73 | 8 | 102.8 | 5.6 | 19.2 | 3.3 |
| 0 4 8 | 1.6986 | 53.94 | 4 | 44.3 | 0.5 | 33.9 | 5.1 |
| 1 3 12 | 1.6850 | 54.41 | 8 | 128.4 | 8.5 | 31.7 | 8.7 |
| 1 0 19 | 1.6797 | 54.59 | 4 | 118.0 | 3.6 | 57.6 | 14.3 |
| 2 2 2 | 1.6449 | 55.85 | 8 | 30.9 | 0.5 | 30.1 | 7.6 |
| 2 0 10 | 1.6435 | 55.90 | 4 | 95.9 | 2.2 | 48.0 | 9.6 |
| 1 4 1 | 1.6427 | 55.93 | 8 | 60.5 | 1.8 | 14.9 | 1.9 |
| 1 2 17 | 1.6385 | 56.09 | 8 | 83.4 | 3.4 | 84.7 | 59.3 |
| 2 1 9 | 1.6353 | 56.21 | 8 | 49.9 | 1.2 | 4.9 | 0.2 |
| 0 4 10 | 1.6337 | 56.26 | 4 | 139.1 | 4.6 | 57.0 | 13.4 |
| 1 4 3 | 1.6291 | 56.44 | 8 | 106.4 | 5.4 | 81.5 | 54.4 |
| 0 0 22 | 1.6282 | 56.47 | 2 | 24.8 | 0.1 | 27.9 | 1.6 |
| 2 2 4 | 1.6245 | 56.61 | 8 | 76.0 | 2.7 | 43.5 | 15.4 |
| 0 2 20 | 1.6097 | 57.18 | 4 | 90.4 | 1.9 | 24.1 | 2.3 |
| 1 4 5 | 1.6028 | 57.45 | 8 | 110.9 | 5.6 | 37.6 | 11.3 |
| 1 3 14 | 1.5957 | 57.73 | 8 | 104.6 | 5.0 | 26.5 | 5.6 |
| 2 2 6 | 1.5921 | 57.87 | 8 | 90.3 | 3.7 | 51.8 | 21.2 |
| 1 1 20 | 1.5745 | 58.58 | 8 | 98.1 | 4.2 | 28.1 | 6.1 |
| 2 0 12 | 1.5723 | 58.67 | 4 | 47.6 | 0.5 | 40.9 | 6.5 |
| 2 1 11 | 1.5711 | 58.72 | 8 | 66.9 | 2.0 | 13.2 | 1.4 |
| 1 4 7 | 1.5656 | 58.95 | 8 | 31.1 | 0.4 | 34.2 | 8.9 |
| 0 4 12 | 1.5637 | 59.02 | 4 | 79.1 | 1.3 | 54.8 | 11.5 |
| 2 2 8 | 1.5498 | 59.61 | 8 | 165.7 | 11.6 | 78.5 | 46.4 |
| 1 0 21 | 1.5490 | 59.64 | 4 | 102.5 | 2.2 | 33.8 | 4.3 |
| 1 2 19 | 1.5274 | 60.57 | 8 | 74.0 | 2.2 | 62.4 | 28.6 |
| 1 4 9 | 1.5198 | 60.91 | 8 | 128.2 | 6.6 | 11.1 | 0.9 |
| 1 3 16 | 1.5084 | 61.42 | 8 | 88.2 | 3.1 | 13.9 | 1.4 |
| 2 1 13 | 1.5032 | 61.65 | 8 | 99.7 | 3.9 | 20.8 | 3.1 |
| 2 2 10 | 1.5001 | 61.80 | 8 | 44.3 | 0.8 | 44.6 | 14.2 |
| 2 0 14 | 1.4990 | 61.84 | 4 | 187.1 | 6.8 | 47.1 | 7.9 |
| 0 3 19 | 1.4936 | 62.09 | 4 | 97.0 | 1.8 | 18.0 | 1.1 |
| 0 0 24 | 1.4925 | 62.15 | 2 | 247.4 | 5.9 | 116.8 | 24.1 |
| 0 4 14 | 1.4916 | 62.19 | 4 | 210.7 | 8.5 | 54.7 | 10.6 |
| 0 2 22 | 1.4884 | 62.34 | 4 | 101.5 | 2.0 | 23.9 | 2.0 |
| 1 4 11 | 1.4679 | 63.31 | 8 | 40.6 | 0.6 | 41.5 | 11.8 |
| 2 3 3 | 1.4646 | 63.46 | 8 | 75.4 | 2.1 | 24.8 | 4.2 |
| 1 1 22 | 1.4604 | 63.67 | 8 | 81.6 | 2.4 | 12.9 | 1.1 |
| 0 5 3 | 1.4576 | 63.80 | 4 | 40.4 | 0.3 | 22.4 | 1.7 |
| 2 3 5 | 1.4454 | 64.41 | 8 | 89.1 | 2.8 | 28.3 | 5.4 |
| 2 2 12 | 1.4453 | 64.41 | 8 | 74.4 | 2.0 | 26.5 | 4.7 |
| 0 5 5 | 1.4387 | 64.74 | 4 | 30.9 | 0.2 | 17.9 | 1.1 |
| 1 0 23 | 1.4354 | 64.91 | 4 | 127.4 | 2.8 | 5.6 | 0.1 |
| 2 1 15 | 1.4342 | 64.97 | 8 | 95.3 | 3.2 | 21.2 | 3.0 |
| 1 2 21 | 1.4272 | 65.33 | 8 | 100.4 | 3.5 | 32.1 | 6.8 |
| 2 0 16 | 1.4259 | 65.39 | 4 | 245.8 | 10.4 | 50.0 | 8.2 |
| 1 3 18 | 1.4249 | 65.45 | 8 | 60.1 | 1.2 | 12.7 | 1.1 |
| 0 4 16 | 1.4195 | 65.73 | 4 | 195.8 | 6.5 | 29.4 | 2.8 |
| 2 3 7 | 1.4179 | 65.81 | 8 | 66.4 | 1.5 | 15.4 | 1.5 |
| 1 4 13 | 1.4121 | 66.12 | 8 | 56.2 | 1.1 | 22.9 | 3.4 |
| 0 3 21 | 1.3994 | 66.79 | 4 | 115.4 | 2.2 | 30.4 | 2.9 |
| 2 2 14 | 1.3878 | 67.43 | 8 | 144.0 | 6.7 | 22.0 | 3.0 |
| 0 2 24 | 1.3826 | 67.72 | 4 | 65.5 | 0.7 | 37.6 | 4.4 |
| 0 0 26 | 1.3777 | 67.99 | 2 | 101.7 | 0.8 | 59.5 | 5.5 |
| 1 5 2 | 1.3610 | 68.94 | 8 | 51.4 | 0.8 | 15.9 | 1.5 |
| 1 5 4 | 1.3494 | 69.62 | 8 | 75.3 | 1.7 | 25.3 | 3.9 |
| 2 3 11 | 1.3441 | 69.93 | 8 | 12.0 | 0.0 | 13.2 | 1.0 |

### Limits

Texture, absorption, anomalous scattering and diffuse scattering are left out.

## Local structure and the atoms' vibrations of polymorph S3

The phonons here are calculated in the learned interatomic potential that was used for the structure search.

Total scattering and X-ray absorption fine structure see distances between atoms, blurred by vibration. Neighbours tend to move together, so the blur is less than their separate motions would give. For two atoms joined by the unit vector d, the mean square relative displacement is σ² = d·U₁·d + d·U₂·d − 2⟨(d·u₁)(d·u₂)⟩, where U is an atom's own mean square displacement and the last term is summed over all the phonons with their phases.

### Polymorph S3

The phonons are the learned potential's, from a supercell of 2210 atoms and a mesh of 18×10×4 wave vectors. Distances are those of its static structure, with no thermal expansion.

#### Near contacts

Each row is a set of contacts that symmetry makes equal, in the first shell of its two elements. Two elements are listed if their shortest distance is within 1.25 times the larger of their nearest-neighbour distances. A shell ends at the widest gap in their distances that begins within 1.35 times the shortest. σ² is in Å². The last column is the share of the two atoms' separate motion at 300 K that their moving together removes.

| Pair | Length (Å) | In the primitive cell | σ² at 20 K | σ² at 100 K | σ² at 200 K | σ² at 300 K | σ² at 450 K | σ² at 600 K | Correlation |
| --- | --- | --- | --- | --- | --- | --- | --- | --- | --- |
| Ti–Ge | 2.517 | 1 | 0.0021 | 0.0023 | 0.0030 | 0.0039 | 0.0055 | 0.0072 | 67% |
| Ti–Ge | 2.565 | 2 | 0.0024 | 0.0026 | 0.0034 | 0.0046 | 0.0066 | 0.0086 | 67% |
| Ti–Ge | 2.636 | 4 | 0.0025 | 0.0028 | 0.0039 | 0.0053 | 0.0075 | 0.0099 | 52% |
| Ti–Ge | 2.652 | 4 | 0.0026 | 0.0030 | 0.0042 | 0.0058 | 0.0083 | 0.0109 | 56% |
| Ti–Ge | 2.653 | 4 | 0.0026 | 0.0029 | 0.0041 | 0.0056 | 0.0080 | 0.0105 | 56% |
| Ti–Ge | 2.654 | 4 | 0.0026 | 0.0029 | 0.0040 | 0.0055 | 0.0078 | 0.0103 | 50% |
| Ti–Ge | 2.657 | 1 | 0.0026 | 0.0029 | 0.0041 | 0.0056 | 0.0081 | 0.0106 | 59% |
| Ti–Ge | 2.669 | 4 | 0.0025 | 0.0028 | 0.0040 | 0.0054 | 0.0078 | 0.0102 | 46% |
| Ti–Ge | 2.682 | 4 | 0.0026 | 0.0029 | 0.0041 | 0.0056 | 0.0080 | 0.0104 | 44% |
| Ti–Ge | 2.692 | 2 | 0.0025 | 0.0029 | 0.0041 | 0.0056 | 0.0080 | 0.0105 | 44% |
| Ti–Ge | 2.713 | 4 | 0.0027 | 0.0032 | 0.0046 | 0.0064 | 0.0092 | 0.0121 | 43% |
| Ti–Ge | 2.724 | 2 | 0.0026 | 0.0030 | 0.0044 | 0.0060 | 0.0086 | 0.0113 | 40% |
| Ti–Ge | 2.730 | 4 | 0.0029 | 0.0034 | 0.0050 | 0.0070 | 0.0101 | 0.0132 | 42% |
| Ti–Ge | 2.757 | 2 | 0.0028 | 0.0033 | 0.0048 | 0.0067 | 0.0096 | 0.0126 | 37% |
| Ti–Ge | 2.757 | 2 | 0.0030 | 0.0035 | 0.0052 | 0.0073 | 0.0105 | 0.0138 | 40% |
| Ti–Ge | 2.768 | 2 | 0.0029 | 0.0033 | 0.0049 | 0.0069 | 0.0099 | 0.0130 | 38% |
| Ti–Ge | 2.773 | 2 | 0.0030 | 0.0036 | 0.0053 | 0.0075 | 0.0108 | 0.0142 | 38% |
| Ti–Ge | 2.787 | 4 | 0.0029 | 0.0035 | 0.0052 | 0.0072 | 0.0105 | 0.0138 | 34% |
| Ti–Ge | 2.806 | 2 | 0.0027 | 0.0033 | 0.0049 | 0.0068 | 0.0099 | 0.0130 | 39% |
| Ti–Ge | 2.829 | 2 | 0.0029 | 0.0035 | 0.0054 | 0.0075 | 0.0108 | 0.0143 | 35% |
| Ti–Ge | 2.832 | 4 | 0.0035 | 0.0049 | 0.0079 | 0.0114 | 0.0167 | 0.0220 | 33% |
| Ti–Ge | 2.944 | 2 | 0.0033 | 0.0042 | 0.0067 | 0.0094 | 0.0138 | 0.0182 | 25% |
| Ti–Ge | 3.013 | 4 | 0.0032 | 0.0041 | 0.0065 | 0.0091 | 0.0133 | 0.0176 | 21% |
| Ti–Ge | 3.300 | 2 | 0.0043 | 0.0068 | 0.0118 | 0.0172 | 0.0254 | 0.0337 | 2% |
| Ge–Ge | 2.431 | 2 | 0.0019 | 0.0020 | 0.0027 | 0.0037 | 0.0052 | 0.0069 | 68% |
| Ge–Ge | 2.505 | 4 | 0.0022 | 0.0025 | 0.0036 | 0.0050 | 0.0072 | 0.0094 | 67% |
| Ge–Ge | 2.539 | 2 | 0.0022 | 0.0024 | 0.0035 | 0.0048 | 0.0070 | 0.0091 | 58% |
| Ge–Ge | 2.560 | 2 | 0.0025 | 0.0030 | 0.0045 | 0.0063 | 0.0092 | 0.0121 | 54% |
| Ge–Ge | 2.573 | 2 | 0.0023 | 0.0026 | 0.0038 | 0.0053 | 0.0076 | 0.0100 | 53% |
| Ge–Ge | 2.600 | 4 | 0.0023 | 0.0027 | 0.0039 | 0.0054 | 0.0078 | 0.0103 | 49% |
| Ge–Ge | 2.615 | 4 | 0.0024 | 0.0027 | 0.0040 | 0.0056 | 0.0081 | 0.0107 | 48% |
| Ge–Ge | 2.712 | 1 | 0.0039 | 0.0059 | 0.0103 | 0.0149 | 0.0221 | 0.0293 | 45% |
| Ba–Ge | 3.182 | 4 | 0.0025 | 0.0037 | 0.0062 | 0.0090 | 0.0132 | 0.0175 | 51% |
| Ba–Ge | 3.357 | 4 | 0.0030 | 0.0050 | 0.0088 | 0.0128 | 0.0190 | 0.0253 | 37% |
| Ba–Ge | 3.441 | 4 | 0.0030 | 0.0049 | 0.0086 | 0.0126 | 0.0186 | 0.0247 | 32% |
| Ba–Ge | 3.531 | 4 | 0.0034 | 0.0061 | 0.0110 | 0.0162 | 0.0240 | 0.0319 | 30% |
| Ba–Ge | 3.577 | 2 | 0.0031 | 0.0053 | 0.0094 | 0.0137 | 0.0203 | 0.0270 | 20% |
| Ba–Ge | 3.708 | 2 | 0.0039 | 0.0079 | 0.0147 | 0.0217 | 0.0323 | 0.0429 | 11% |
| Ba–Ba | 3.703 | 1 | 0.0024 | 0.0042 | 0.0076 | 0.0112 | 0.0167 | 0.0221 | 30% |
| Ba–Ba | 3.703 | 1 | 0.0026 | 0.0046 | 0.0083 | 0.0123 | 0.0183 | 0.0243 | 33% |
| Ba–Ba | 3.803 | 2 | 0.0027 | 0.0049 | 0.0090 | 0.0133 | 0.0198 | 0.0263 | 28% |

Where a shell is narrow, a measurement sees its thermal σ² and the static variance of its lengths added together. By kind, and split at any gap of over 0.2 Å, these are:

| Pair | Contacts in the primitive cell | Mean length (Å) | Static variance (Å²) | Thermal σ² at 20 K (Å²) | At 300 K | Range of lengths (Å) | Range of σ² at 300 K |
| --- | --- | --- | --- | --- | --- | --- | --- |
| Ti–Ge from 2.52 Å | 66 | 2.735 | 0.0113 | 0.0028 | 0.0067 | 2.517 to 3.013 | 0.0039 to 0.0114 |
| Ti–Ge from 3.30 Å | 2 | 3.300 | 0.0000 | 0.0043 | 0.0172 | 3.300 to 3.300 | 0.0172 to 0.0172 |
| Ge–Ge | 21 | 2.562 | 0.0042 | 0.0023 | 0.0057 | 2.431 to 2.712 | 0.0037 to 0.0149 |
| Ba–Ge | 20 | 3.431 | 0.0253 | 0.0031 | 0.0136 | 3.182 to 3.708 | 0.0090 to 0.0217 |
| Ba–Ba | 4 | 3.753 | 0.0025 | 0.0026 | 0.0125 | 3.703 to 3.803 | 0.0112 to 0.0133 |

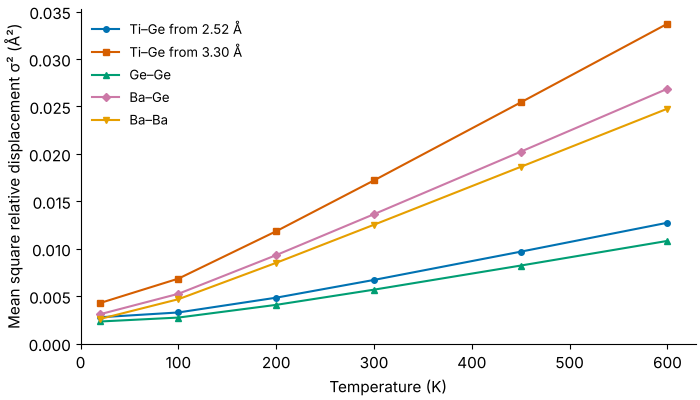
The mean σ² of each kind of near contact in S3. A stiff bond has a small value that rises slowly.

#### Pair distribution

Every pair within 13.5 Å adds a Gaussian of variance σ² at its distance. With ρᵢⱼ(r) the pairs of two elements per Å and per atom, each counted from both of its atoms, ρ the atoms per Å³ and w an element's weight, G(r) = Σ wᵢ·wⱼ·ρᵢⱼ(r)/(⟨w⟩²·r) − 4πr·ρ. Here ρ = 1/18.498. For X-rays w is taken as the atomic number, and for neutrons it is the natural element's scattering length in pymatgen's table. That length is negative for Ti, whose pairs with the other elements give negative peaks. At 300 K, in 1/Å²:

| r (Å) | X-rays | neutrons |
| --- | --- | --- |
| 1.20 | −0.82 | −0.82 |
| 1.30 | −0.88 | −0.88 |
| 1.40 | −0.95 | −0.95 |
| 1.50 | −1.02 | −1.02 |
| 1.60 | −1.09 | −1.09 |
| 1.70 | −1.15 | −1.15 |
| 1.80 | −1.22 | −1.22 |
| 1.90 | −1.29 | −1.29 |
| 2.00 | −1.36 | −1.36 |
| 2.10 | −1.43 | −1.43 |
| 2.20 | −1.49 | −1.49 |
| 2.30 | −1.50 | −1.36 |
| 2.40 | −0.76 | 0.91 |
| 2.50 | 1.30 | 4.39 |
| 2.60 | 3.95 | 0.45 |
| 2.70 | 3.86 | −8.45 |
| 2.80 | 1.23 | −7.44 |
| 2.90 | −0.68 | −4.32 |
| 3.00 | −1.22 | −2.87 |
| 3.10 | −0.76 | −0.66 |
| 3.20 | 0.38 | 2.74 |
| 3.30 | 1.02 | 4.24 |
| 3.40 | 0.80 | 3.09 |
| 3.50 | 0.47 | 2.27 |
| 3.60 | 1.42 | 5.33 |
| 3.70 | 2.19 | 7.72 |
| 3.80 | 0.48 | 3.77 |
| 3.90 | −1.16 | 0.47 |
| 4.00 | −1.70 | −0.32 |
| 4.10 | −1.82 | −0.48 |
| 4.20 | −2.02 | −1.19 |
| 4.30 | −1.88 | −1.65 |
| 4.40 | −0.83 | −1.07 |
| 4.50 | 0.68 | −2.38 |
| 4.60 | 1.33 | −6.21 |
| 4.70 | 0.47 | −6.34 |
| 4.80 | −0.14 | −1.66 |
| 4.90 | 0.37 | 4.22 |
| 5.00 | 0.37 | 5.86 |
| 5.10 | 0.13 | 5.37 |
| 5.20 | 0.87 | 6.54 |
| 5.30 | 0.24 | 3.64 |
| 5.40 | −1.12 | −0.41 |
| 5.50 | −1.67 | −2.01 |
| 5.60 | −1.49 | −2.07 |
| 5.70 | 0.26 | −0.91 |
| 5.80 | 3.11 | −1.96 |
| 5.90 | 3.38 | −5.56 |
| 6.00 | 1.45 | −4.39 |
| 6.10 | 0.45 | −0.10 |
| 6.20 | −0.16 | 1.43 |
| 6.30 | −0.99 | 0.48 |
| 6.40 | −1.31 | 0.39 |
| 6.50 | −1.31 | 0.77 |
| 6.60 | −1.51 | −0.05 |
| 6.70 | −1.84 | −1.49 |
| 6.80 | −1.50 | −1.48 |
| 6.90 | −0.32 | −2.03 |
| 7.00 | 0.45 | −3.03 |
| 7.10 | 0.80 | 0.22 |
| 7.20 | 0.97 | 5.01 |
| 7.30 | 0.97 | 7.23 |
| 7.40 | 0.60 | 5.15 |
| 7.50 | −0.61 | −0.28 |
| 7.60 | −1.48 | −3.94 |
| 7.70 | −0.78 | −4.70 |
| 7.80 | 1.26 | −5.22 |
| 7.90 | 2.08 | −4.30 |
| 8.00 | 1.35 | 1.14 |

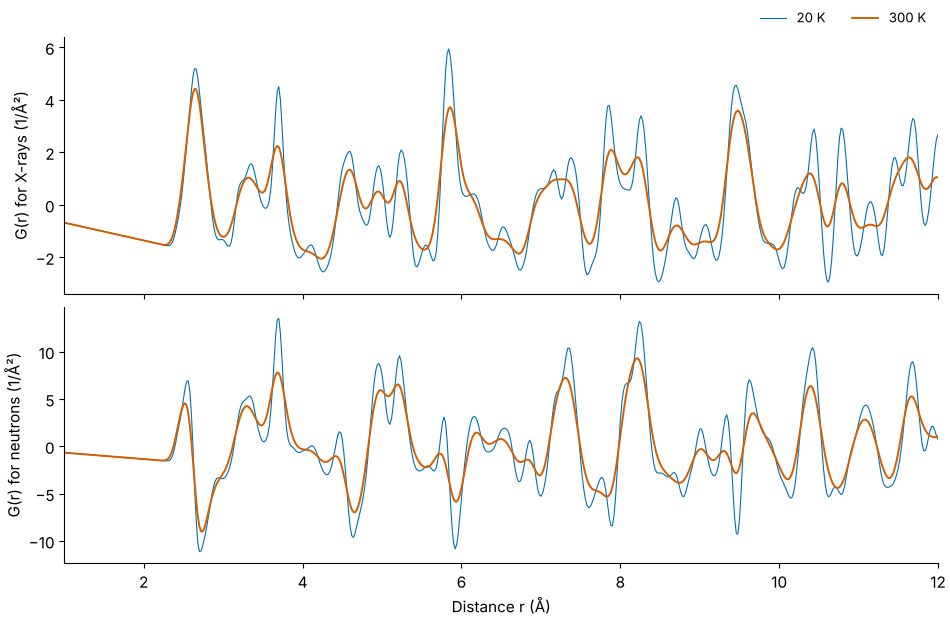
The reduced pair distribution function of S3 at 20 and 300 K, weighted for X-rays and for neutrons. The peaks' widths come from harmonic vibration alone, with no instrument's blur.

#### Kinetic energies and isotopes

An atom's kinetic energy K is half of its share of every mode's energy, and its mean force constant is its mass times its mean square angular frequency. K exceeds the classical 3kT/2 by an amount that, when hot, goes as the force constant over the mass, so among one element's sites the stiffest draws the heavy isotopes most. Modes too soft to count elsewhere are given their classical energy here. For a nominal isotope one unit heavier than the element's mean mass m, whether or not it has one, ln β = (K/kT − 3/2)/(m + 1), to first order in the mass. For the first site below at 300 K that is (43.183/25.852 − 1.5)/(47.87 + 1) = 3.49×10⁻³. Between two phases at equilibrium the difference of their 1000 ln β is the vibrational part of the fractionation, per thousand. In the heaviest elements the nucleus's size matters more.

| Element | Atoms | Nearest neighbour (Å) | K at 20 K (meV) | K at 300 K | K at 600 K | Force constant (N/m) | 1000 ln β at 300 K | At 600 K |
| --- | --- | --- | --- | --- | --- | --- | --- | --- |
| Ti | 1 | 2.692 | 22.313 | 43.183 | 79.802 | 172 | 3.49 | 0.89 |
| Ti | 1 | 2.517 | 21.144 | 42.836 | 79.624 | 158 | 3.21 | 0.82 |
| Ti | 2 | 2.565 | 19.500 | 42.264 | 79.329 | 135 | 2.76 | 0.70 |
| Ti | 2 | 2.669 | 20.484 | 42.486 | 79.440 | 144 | 2.94 | 0.75 |
| Ti | 1 | 2.730 | 18.337 | 41.776 | 79.075 | 116 | 2.37 | 0.60 |
| Ti | 1 | 2.654 | 19.513 | 42.211 | 79.300 | 133 | 2.72 | 0.69 |
| Ge | 2 | 2.505 | 15.053 | 40.969 | 78.665 | 128 | 1.15 | 0.29 |
| Ge | 2 | 2.539 | 16.864 | 41.526 | 78.952 | 162 | 1.44 | 0.37 |
| Ge | 2 | 2.431 | 13.523 | 40.631 | 78.494 | 108 | 0.97 | 0.25 |
| Ge | 2 | 2.505 | 13.386 | 40.538 | 78.446 | 103 | 0.92 | 0.23 |
| Ge | 1 | 2.431 | 17.406 | 41.823 | 79.107 | 180 | 1.60 | 0.41 |
| Ge | 1 | 2.573 | 16.185 | 41.226 | 78.796 | 143 | 1.29 | 0.33 |
| Ge | 2 | 2.600 | 15.516 | 40.996 | 78.678 | 130 | 1.17 | 0.29 |
| Ge | 1 | 2.615 | 15.818 | 41.071 | 78.716 | 134 | 1.20 | 0.30 |
| Ge | 1 | 2.560 | 16.207 | 41.323 | 78.847 | 149 | 1.34 | 0.34 |
| Ge | 1 | 2.539 | 16.220 | 41.267 | 78.818 | 146 | 1.31 | 0.33 |
| Ge | 1 | 2.600 | 15.606 | 41.027 | 78.693 | 131 | 1.18 | 0.30 |
| Ba | 1 | 3.182 | 8.939 | 39.545 | 77.941 | 84 | 0.21 | 0.05 |
| Ba | 1 | 3.357 | 7.580 | 39.316 | 77.826 | 59 | 0.15 | 0.04 |

### Limits

The motion is harmonic, so the peaks are symmetric. These values have no error bar of their own.

## Optical properties of BaTi4Ge8 in polymorph S3

It is one ordered structure, in space group Imm2.

#### Set-up

The cell has 26 atoms, and these vectors in Å, which fix the axes x, y and z and all fractional coordinates: a₁ = (-3.6822, 0.0000, 0.0000); a₂ = (0.0000, 7.3167, 0.0000); a₃ = (1.8411, -3.6583, -17.8424). The ground state is that of r²SCAN+rVV10 in VASP, at 600 eV on a 9×5×2 mesh, with 340 valence electrons.

```
       N       E                     dE             d eps       ncg     rms          rms(c)
DAV:   1    -0.404020023392E+03   -0.40402E+03   -0.14330E+01 28216   0.317E+01    0.752E+00
DAV:   2    -0.416853018608E+03   -0.12833E+02   -0.45754E+01 29712   0.573E+01    0.271E+01
DAV:   3    -0.402168186112E+03    0.14685E+02   -0.58109E+01 29912   0.420E+01    0.819E+00
DAV:   4    -0.401786236749E+03    0.38195E+00   -0.58807E+00 30144   0.164E+01    0.391E+00
DAV:   5    -0.401816075232E+03   -0.29838E-01   -0.13835E+00 30072   0.857E+00    0.285E+00
DAV:   6    -0.401763845490E+03    0.52230E-01   -0.52478E-01 32080   0.568E+00    0.215E+00
DAV:   7    -0.401740779796E+03    0.23066E-01   -0.29510E-01 30864   0.437E+00    0.144E+00
DAV:   8    -0.401742227580E+03   -0.14478E-02   -0.98647E-02 29368   0.308E+00    0.939E-01
DAV:   9    -0.401750298335E+03   -0.80708E-02   -0.39062E-02 30792   0.278E+00    0.663E-01
DAV:  10    -0.401749079882E+03    0.12185E-02   -0.45095E-02 33376   0.190E+00    0.330E-01
DAV:  11    -0.401748964870E+03    0.11501E-03   -0.16846E-02 30656   0.132E+00    0.219E-01
DAV:  12    -0.401748721189E+03    0.24368E-03   -0.41418E-03 28584   0.720E-01    0.155E-01
DAV:  13    -0.401748753864E+03   -0.32675E-04   -0.18762E-03 34080   0.317E-01    0.129E-01
DAV:  14    -0.401748748144E+03    0.57194E-05   -0.46182E-04 27856   0.262E-01    0.792E-02
DAV:  15    -0.401748689696E+03    0.58448E-04   -0.47399E-04 25432   0.454E-01    0.186E-02
DAV:  16    -0.401748709842E+03   -0.20146E-04   -0.23418E-04 29040   0.128E-01    0.213E-02
DAV:  17    -0.401748711969E+03   -0.21268E-05   -0.28820E-05 15584   0.544E-02
   1 F= -.40174871E+03 E0= -.40172286E+03  d E =-.516991E-01
```

Its density was then held while many empty bands were found on other meshes. ε₂ is the sum of the squared dipoles of all the vertical transitions at each energy, broadened by Gaussians of 0.2 eV, and ε₁ follows from it by the Kramers–Kronig relation. This treats electrons and holes as independent, so it has no excitons, no local fields and no transitions that need a phonon. These are the optical run's main settings.

```
ENCUT = 600
NBANDS = 315
ISMEAR = 0
SIGMA = 0.2
METAGGA = R2SCAN
LUSE_VDW = True
BPARAM = 11.95
CPARAM = 0.0093
ICHARG = 11
LOPTICS = True
OMEGAMAX = 120
NEDOS = 12001
CSHIFT = 0.01
```

#### Convergence

Bands cross the Fermi level, so there is no gap, and the free electrons screen light with a plasma energy ωp, which their velocities at the Fermi level set. The run has no spin. Magnetic order or a larger cell, which it doesn't allow, could open a gap. A run is complete up to its top band's lowest level, measured from the Fermi level, and VASP rounds the number of bands up to suit its processors.

On the 5×3×2 mesh VASP gives this tensor of ωp², in eV²:

```
 plasma frequency squared (from intraband transitions)
       5.325      -0.000       0.000
      -0.000       2.228      -0.000
       0.000      -0.000       0.923
```

On the 6×3×2 mesh VASP gives this tensor of ωp², in eV²:

```
 plasma frequency squared (from intraband transitions)
       6.225      -0.000       0.000
      -0.000       2.465      -0.000
       0.000      -0.000       0.743
```

On the 7×4×2 mesh VASP gives this tensor of ωp², in eV²:

```
 plasma frequency squared (from intraband transitions)
       4.715      -0.000       0.000
      -0.000       2.223      -0.000
       0.000      -0.000       0.555
```

| Mesh | Distinct points | Bands | Complete to (eV) | ωp² along x (eV²) | Along y | Along z |
| --- | --- | --- | --- | --- | --- | --- |
| 5×3×2 | 16 | 320 | 16.98 | 5.33 | 2.23 | 0.92 |
| 6×3×2 | 17 | 320 | 16.98 | 6.22 | 2.46 | 0.74 |
| 7×4×2 | 26 | 320 | 16.97 | 4.71 | 2.22 | 0.56 |

A metal's sums are rough, so the meshes are averaged. The free electrons add −ωp² / (ω (ω + iγ)) to the tensor, with an assumed damping γ of 0.1 eV. VASP's mean ωp² is 2.822 eV², whose root is 1.68 eV. That is rough, and its filling is smeared by 0.2 eV. The calculation of the carriers, which interpolates the bands to a far denser mesh, gave principal plasma energies of 0.562, 2.100 and 2.436 eV. Those are used from here on, along their own axes: 0.562 eV along (0.00, 0.00, 1.00), 2.100 eV along (0.00, 1.00, 0.00) and 2.436 eV along (1.00, 0.00, 0.00).

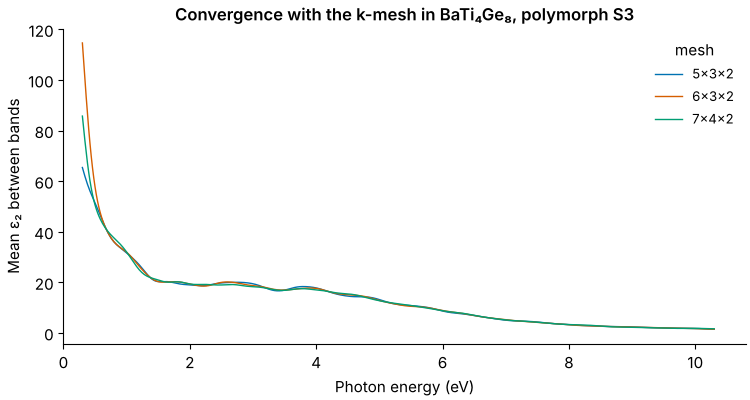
The mean ε₂ of transitions between bands on each k-mesh, as calculated, with no shift and no further smoothing.

#### The spectrum

 These are rows of VASP's imaginary part, every 0.1 eV and then every 0.5, on the 7×4×2 mesh, which has only the transitions between bands.

```
  frequency dependent IMAGINARY DIELECTRIC FUNCTION (independent particle, no local field effects) density-density
     E(ev)      X         Y         Z
    0.100000   45.326752  163.960104   26.747155
    0.200000   66.774027  202.642060   40.246925
    0.300000   65.944496  149.083643   42.146903
    0.400000   58.702946   91.091115   40.570875
    0.500000   53.808609   59.100240   38.892742
    0.600000   50.125995   45.547639   36.713765
    0.700000   45.652416   41.243720   33.841097
    0.800000   40.797314   41.004893   30.834639
    0.900000   35.988608   40.919614   28.265743
    1.000000   31.530623   38.136406   26.264484
    1.100000   27.781294   32.797822   24.402266
    1.200000   24.739798   27.549932   22.577297
    1.300000   22.526647   24.184696   21.553144
    1.400000   21.145724   22.333298   21.533556
    1.500000   20.157624   21.077225   21.448647
    1.600000   19.655905   20.384072   20.612301
    1.700000   20.163960   20.391926   19.682748
    1.800000   21.138593   20.283615   19.215523
    1.900000   21.464434   19.332525   18.920767
    2.000000   21.192127   18.031834   18.847775
    2.100000   21.006968   17.096473   19.338183
    2.200000   20.863695   16.669582   20.016080
    2.300000   20.590178   16.528383   20.243117
    2.400000   20.536937   16.463675   19.921921
    2.500000   20.782585   16.717957   19.368468
    2.600000   20.831340   17.624802   18.807778
    2.700000   20.345769   18.679321   18.278559
    2.800000   19.602407   18.905232   17.955336
    2.900000   19.109285   18.176872   18.133745
    3.000000   18.852244   17.275293   18.702517
    3.100000   18.396802   16.815557   19.068030
    3.200000   17.599904   16.782385   18.805397
    3.300000   16.702775   16.932635   18.098349
    3.400000   16.046354   17.190034   17.397140
    3.500000   15.946633   17.637437   16.905714
    3.600000   16.464575   18.147853   16.684444
    3.700000   17.182396   18.323027   16.774755
    3.800000   17.519405   18.002734   16.968228
    3.900000   17.326000   17.509873   17.036264
    4.000000   16.830632   17.204646   17.041093
    4.100000   16.147660   17.046198   17.027072
    4.200000   15.345617   16.784101   16.884163
    4.300000   14.622352   16.412498   16.683206
    4.400000   14.034477   16.142684   16.670894
    4.500000   13.461188   15.980039   16.845403
    4.600000   12.848791   15.626695   16.889523
    4.700000   12.261842   14.871040   16.607569
    4.800000   11.718052   13.971196   16.065684
    4.900000   11.213619   13.327935   15.307415
    5.000000   10.877900   12.894489   14.405682
    5.100000   10.771520   12.394551   13.586206
    5.200000   10.741716   11.824654   12.989191
    5.300000   10.613110   11.403114   12.533505
    5.400000   10.307232   11.206928   12.070739
    5.500000    9.884744   11.074688   11.550439
    5.600000    9.490227   10.846559   11.025972
    5.700000    9.156493   10.460200   10.560080
    5.800000    8.816491    9.890932   10.194158
    5.900000    8.443409    9.214354    9.923983
    6.000000    8.023472    8.603764    9.666005
    6.100000    7.594807    8.205971    9.370572
    6.200000    7.273337    8.005107    9.049947
    6.300000    7.063619    7.787806    8.652402
    6.400000    6.824795    7.363112    8.120544
    6.500000    6.466919    6.811650    7.532931
    6.600000    6.033604    6.366126    7.008544
    6.700000    5.574854    6.102205    6.573762
    6.800000    5.116469    5.896354    6.218397
    6.900000    4.765806    5.594177    5.927319
    7.000000    4.592229    5.168094    5.668407
    7.100000    4.494602    4.797341    5.436429
    7.200000    4.364375    4.660021    5.215887
    7.300000    4.211499    4.675663    4.933912
    7.400000    4.086179    4.634866    4.559673
    7.500000    3.983277    4.458146    4.171839
    7.600000    3.850093    4.220721    3.856914
    7.700000    3.670752    3.988491    3.629009
    7.800000    3.495630    3.739231    3.468882
    7.900000    3.387641    3.479504    3.356344
    8.000000    3.367838    3.290801    3.263535
    8.100000    3.404731    3.199037    3.159287
    8.200000    3.455638    3.103914    3.020936
    8.300000    3.478673    2.899484    2.845684
    8.400000    3.387133    2.628831    2.657988
    8.500000    3.155498    2.407525    2.494780
    8.600000    2.901574    2.269366    2.375768
    8.700000    2.721962    2.188374    2.299064
    8.800000    2.613116    2.128798    2.253579
    8.900000    2.546038    2.063446    2.227684
    9.000000    2.495593    2.000904    2.206867
    9.100000    2.438675    1.961515    2.167142
    9.200000    2.367751    1.940048    2.106864
    9.300000    2.278655    1.914980    2.053098
    9.400000    2.166297    1.868588    2.008450
    9.500000    2.052797    1.797770    1.954492
    9.600000    1.965824    1.717401    1.891634
    9.700000    1.917771    1.648680    1.836914
    9.800000    1.918338    1.616837    1.806928
    9.900000    1.954966    1.623530    1.801414
   10.000000    1.983577    1.615833    1.801906
   10.100000    1.963115    1.550473    1.785586
   10.200000    1.897118    1.455200    1.737547
   10.300000    1.829286    1.383235    1.664572
   10.500000    1.750058    1.319479    1.496176
   11.000000    1.520304    1.048217    1.218034
   11.500000    1.177300    0.920763    1.040681
   12.000000    1.008971    0.775270    0.843726
   12.500000    0.756725    0.732153    0.710936
   13.000000    0.658403    0.593146    0.612932
   13.500000    0.568271    0.499052    0.518655
   14.000000    0.716717    0.463233    0.434521
   14.500000    0.893806    0.647159    0.436717
   15.000000    0.720570    0.885444    0.441635
   15.500000    0.852555    0.661410    0.508686
   16.000000    0.633730    0.693832    0.596323
   16.500000    0.500159    0.584089    0.621027
```

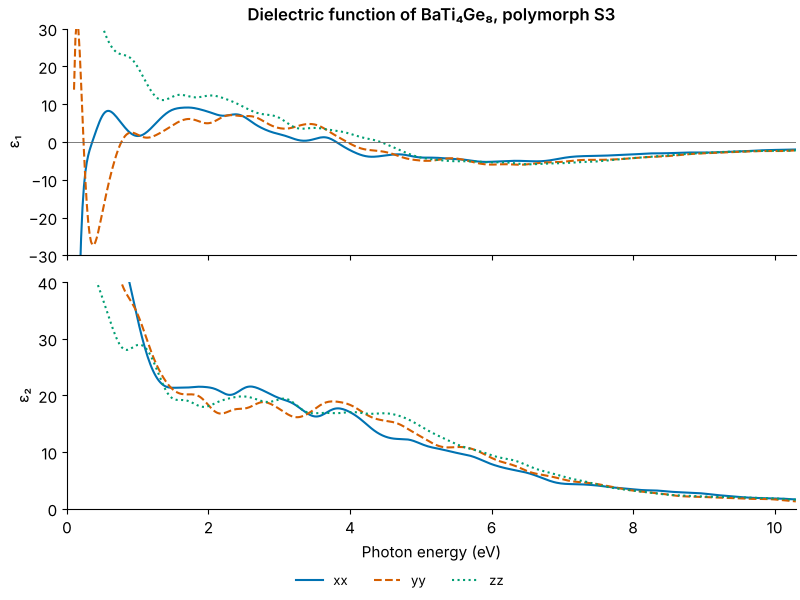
The real (top) and imaginary (bottom) diagonal parts of the dielectric tensor from independent transitions in r²SCAN+rVV10, with the free electrons' term. It is drawn from 0.1 eV, with the scales cut.

The table gives the tensor that results, in the axes above, each value as a mean over 0.02 eV. The complex index is n + ik = √ε, the absorption coefficient is α = 4πk/λ, and the reflectance face on is |(√ε − 1)/(√ε + 1)|². In the table n, k and α are those of the mean of the tensor's diagonal, and R is the mean over its three principal polarisations.

| Energy (eV) | ε₁ xx | ε₁ yy | ε₁ zz | ε₂ xx | ε₂ yy | ε₂ zz | n | k | α (1/µm) | R (%) |
| --- | --- | --- | --- | --- | --- | --- | --- | --- | --- | --- |
| 0.2 | -25.47 | 15.55 | 60.58 | 143.23 | 231.34 | 44.64 | 8.878 | 7.870 | 15.95 | 76.0 |
| 0.3 | -3.60 | -21.09 | 46.97 | 99.33 | 158.05 | 43.89 | 7.353 | 6.829 | 20.76 | 73.3 |
| 0.4 | 2.31 | -26.60 | 37.40 | 74.66 | 101.70 | 40.78 | 6.200 | 5.837 | 23.66 | 70.6 |
| 0.5 | 6.92 | -18.69 | 30.69 | 61.20 | 69.54 | 37.26 | 5.597 | 5.002 | 25.35 | 67.7 |
| 0.6 | 8.20 | -10.10 | 26.15 | 54.54 | 52.38 | 33.52 | 5.272 | 4.440 | 27.00 | 65.0 |
| 0.7 | 6.62 | -3.31 | 23.78 | 49.58 | 43.28 | 30.11 | 5.050 | 4.058 | 28.79 | 62.6 |
| 0.8 | 4.27 | 1.02 | 23.04 | 44.45 | 38.94 | 28.21 | 4.890 | 3.804 | 30.84 | 60.9 |
| 0.9 | 2.33 | 2.48 | 22.19 | 38.96 | 36.72 | 28.26 | 4.732 | 3.660 | 33.39 | 59.9 |
| 1.0 | 1.57 | 1.93 | 19.84 | 33.39 | 34.30 | 28.91 | 4.522 | 3.560 | 36.08 | 59.0 |
| 1.1 | 2.22 | 1.19 | 16.43 | 28.47 | 30.91 | 28.51 | 4.281 | 3.422 | 38.15 | 57.5 |
| 1.2 | 3.86 | 1.36 | 13.22 | 24.82 | 27.40 | 26.59 | 4.070 | 3.227 | 39.25 | 55.5 |
| 1.3 | 5.80 | 2.21 | 11.34 | 22.58 | 24.55 | 23.62 | 3.931 | 3.000 | 39.53 | 53.2 |
| 1.4 | 7.51 | 3.31 | 11.22 | 21.55 | 22.43 | 20.85 | 3.884 | 2.782 | 39.47 | 51.2 |
| 1.5 | 8.59 | 4.49 | 12.05 | 21.35 | 21.01 | 19.42 | 3.912 | 2.632 | 40.01 | 49.9 |
| 1.6 | 9.01 | 5.52 | 12.49 | 21.36 | 20.32 | 19.19 | 3.950 | 2.568 | 41.65 | 49.5 |
| 1.7 | 9.12 | 6.06 | 12.17 | 21.39 | 20.18 | 19.07 | 3.955 | 2.555 | 44.02 | 49.3 |
| 1.8 | 8.97 | 5.88 | 11.82 | 21.49 | 20.14 | 18.53 | 3.926 | 2.554 | 46.60 | 49.2 |
| 1.9 | 8.54 | 5.23 | 11.95 | 21.53 | 19.55 | 18.02 | 3.877 | 2.541 | 48.93 | 49.0 |
| 2.0 | 7.98 | 4.96 | 12.28 | 21.42 | 18.27 | 18.11 | 3.836 | 2.512 | 50.91 | 48.6 |
| 2.1 | 7.34 | 5.60 | 12.19 | 21.11 | 17.09 | 18.66 | 3.814 | 2.484 | 52.88 | 48.2 |
| 2.2 | 6.95 | 6.61 | 11.67 | 20.49 | 16.81 | 19.16 | 3.809 | 2.470 | 55.08 | 48.0 |
| 2.3 | 7.13 | 7.09 | 10.99 | 20.09 | 17.25 | 19.50 | 3.816 | 2.482 | 57.87 | 48.1 |
| 2.4 | 7.30 | 6.96 | 10.18 | 20.50 | 17.59 | 19.75 | 3.813 | 2.528 | 61.50 | 48.4 |
| 2.5 | 6.69 | 6.85 | 9.24 | 21.27 | 17.67 | 19.82 | 3.782 | 2.590 | 65.62 | 48.8 |
| 2.6 | 5.45 | 6.82 | 8.32 | 21.57 | 18.03 | 19.62 | 3.726 | 2.649 | 69.81 | 49.2 |
| 2.7 | 4.23 | 6.29 | 7.63 | 21.26 | 18.63 | 19.22 | 3.651 | 2.698 | 73.84 | 49.5 |
| 2.8 | 3.29 | 5.24 | 7.27 | 20.70 | 18.80 | 18.88 | 3.566 | 2.729 | 77.44 | 49.7 |
| 2.9 | 2.58 | 4.27 | 7.03 | 20.07 | 18.37 | 18.94 | 3.486 | 2.743 | 80.63 | 49.7 |
| 3.0 | 2.07 | 3.68 | 6.40 | 19.51 | 17.62 | 19.31 | 3.413 | 2.757 | 83.83 | 49.7 |
| 3.1 | 1.53 | 3.53 | 5.20 | 19.09 | 16.81 | 19.38 | 3.329 | 2.768 | 86.97 | 49.6 |
| 3.2 | 0.87 | 3.87 | 4.02 | 18.54 | 16.23 | 18.71 | 3.239 | 2.752 | 89.25 | 49.3 |
| 3.3 | 0.39 | 4.41 | 3.52 | 17.69 | 16.22 | 17.68 | 3.178 | 2.706 | 90.51 | 48.8 |
| 3.4 | 0.37 | 4.75 | 3.61 | 16.80 | 16.75 | 17.00 | 3.163 | 2.664 | 91.79 | 48.4 |
| 3.5 | 0.79 | 4.63 | 3.72 | 16.30 | 17.59 | 16.84 | 3.180 | 2.658 | 94.30 | 48.3 |
| 3.6 | 1.22 | 3.93 | 3.57 | 16.51 | 18.43 | 16.90 | 3.196 | 2.703 | 98.62 | 48.8 |
| 3.7 | 1.02 | 2.82 | 3.26 | 17.21 | 18.89 | 16.90 | 3.177 | 2.780 | 104.26 | 49.6 |
| 3.8 | 0.07 | 1.67 | 2.96 | 17.69 | 18.91 | 16.86 | 3.119 | 2.857 | 110.03 | 50.4 |
| 3.9 | -1.12 | 0.60 | 2.66 | 17.57 | 18.72 | 16.94 | 3.039 | 2.919 | 115.40 | 51.1 |
| 4.0 | -2.17 | -0.44 | 2.17 | 17.04 | 18.33 | 17.05 | 2.944 | 2.968 | 120.35 | 51.8 |
| 4.1 | -3.05 | -1.34 | 1.57 | 16.27 | 17.67 | 17.01 | 2.834 | 2.996 | 124.49 | 52.3 |
| 4.2 | -3.67 | -1.92 | 1.07 | 15.27 | 16.86 | 16.84 | 2.728 | 2.992 | 127.35 | 52.5 |
| 4.3 | -3.92 | -2.19 | 0.68 | 14.21 | 16.18 | 16.75 | 2.647 | 2.968 | 129.37 | 52.5 |
| 4.4 | -3.82 | -2.37 | 0.19 | 13.32 | 15.76 | 16.81 | 2.591 | 2.952 | 131.64 | 52.4 |
| 4.5 | -3.58 | -2.66 | -0.51 | 12.73 | 15.52 | 16.84 | 2.544 | 2.953 | 134.70 | 52.5 |
| 4.6 | -3.35 | -3.16 | -1.32 | 12.41 | 15.31 | 16.70 | 2.492 | 2.970 | 138.45 | 52.7 |
| 4.7 | -3.28 | -3.81 | -2.13 | 12.31 | 14.90 | 16.38 | 2.426 | 2.994 | 142.62 | 53.2 |
| 4.8 | -3.49 | -4.38 | -2.92 | 12.25 | 14.22 | 15.90 | 2.343 | 3.014 | 146.64 | 53.8 |
| 4.9 | -3.87 | -4.72 | -3.61 | 11.96 | 13.47 | 15.27 | 2.247 | 3.019 | 149.92 | 54.3 |
| 5.0 | -4.11 | -4.92 | -4.12 | 11.47 | 12.74 | 14.53 | 2.151 | 3.002 | 152.13 | 54.6 |
| 5.1 | -4.15 | -5.00 | -4.46 | 11.01 | 12.01 | 13.81 | 2.068 | 2.968 | 153.44 | 54.6 |
| 5.2 | -4.17 | -4.85 | -4.69 | 10.71 | 11.34 | 13.16 | 2.003 | 2.930 | 154.42 | 54.5 |
| 5.3 | -4.28 | -4.56 | -4.88 | 10.46 | 10.92 | 12.57 | 1.954 | 2.896 | 155.58 | 54.3 |
| 5.4 | -4.41 | -4.34 | -5.03 | 10.16 | 10.82 | 11.98 | 1.913 | 2.872 | 157.21 | 54.3 |
| 5.5 | -4.52 | -4.38 | -5.10 | 9.88 | 10.88 | 11.42 | 1.875 | 2.860 | 159.45 | 54.4 |
| 5.6 | -4.66 | -4.70 | -5.10 | 9.63 | 10.87 | 10.94 | 1.832 | 2.860 | 162.31 | 54.8 |
| 5.7 | -4.90 | -5.16 | -5.09 | 9.34 | 10.65 | 10.57 | 1.778 | 2.866 | 165.55 | 55.4 |
| 5.8 | -5.16 | -5.59 | -5.19 | 8.91 | 10.21 | 10.26 | 1.707 | 2.868 | 168.61 | 56.1 |
| 5.9 | -5.28 | -5.89 | -5.33 | 8.37 | 9.61 | 9.88 | 1.627 | 2.854 | 170.68 | 56.8 |
| 6.0 | -5.24 | -5.99 | -5.40 | 7.87 | 8.97 | 9.44 | 1.553 | 2.820 | 171.52 | 57.1 |
| 6.1 | -5.15 | -5.94 | -5.38 | 7.47 | 8.45 | 9.08 | 1.498 | 2.781 | 171.93 | 57.1 |
| 6.2 | -5.06 | -5.89 | -5.41 | 7.15 | 8.07 | 8.84 | 1.457 | 2.753 | 172.98 | 57.2 |
| 6.3 | -5.00 | -5.96 | -5.58 | 6.88 | 7.71 | 8.59 | 1.410 | 2.739 | 174.90 | 57.6 |
| 6.4 | -5.00 | -6.03 | -5.80 | 6.64 | 7.22 | 8.19 | 1.348 | 2.725 | 176.78 | 58.3 |
| 6.5 | -5.06 | -5.92 | -5.92 | 6.35 | 6.67 | 7.67 | 1.279 | 2.697 | 177.65 | 59.0 |
| 6.6 | -5.12 | -5.69 | -5.89 | 5.96 | 6.27 | 7.17 | 1.218 | 2.655 | 177.61 | 59.3 |
| 6.7 | -5.10 | -5.50 | -5.79 | 5.50 | 6.02 | 6.76 | 1.166 | 2.612 | 177.35 | 59.5 |
| 6.8 | -4.93 | -5.40 | -5.71 | 5.02 | 5.79 | 6.43 | 1.119 | 2.569 | 177.05 | 59.7 |
| 6.9 | -4.62 | -5.35 | -5.68 | 4.65 | 5.52 | 6.11 | 1.075 | 2.524 | 176.52 | 59.7 |
| 7.0 | -4.28 | -5.25 | -5.63 | 4.44 | 5.21 | 5.73 | 1.036 | 2.475 | 175.59 | 59.6 |
| 7.1 | -4.01 | -5.07 | -5.51 | 4.36 | 4.92 | 5.38 | 1.008 | 2.424 | 174.45 | 59.1 |
| 7.2 | -3.84 | -4.87 | -5.37 | 4.33 | 4.75 | 5.11 | 0.992 | 2.383 | 173.90 | 58.7 |
| 7.3 | -3.75 | -4.76 | -5.29 | 4.28 | 4.66 | 4.86 | 0.976 | 2.356 | 174.35 | 58.5 |
| 7.4 | -3.70 | -4.74 | -5.24 | 4.20 | 4.54 | 4.57 | 0.949 | 2.337 | 175.25 | 58.8 |
| 7.5 | -3.66 | -4.74 | -5.13 | 4.09 | 4.34 | 4.25 | 0.914 | 2.313 | 175.79 | 59.2 |
| 7.6 | -3.62 | -4.71 | -4.97 | 3.94 | 4.11 | 3.94 | 0.876 | 2.281 | 175.67 | 59.6 |
| 7.7 | -3.54 | -4.65 | -4.77 | 3.78 | 3.87 | 3.70 | 0.843 | 2.243 | 175.05 | 59.8 |
| 7.8 | -3.44 | -4.56 | -4.58 | 3.65 | 3.62 | 3.51 | 0.816 | 2.204 | 174.27 | 59.8 |
| 7.9 | -3.36 | -4.43 | -4.42 | 3.55 | 3.39 | 3.36 | 0.792 | 2.168 | 173.55 | 59.8 |
| 8.0 | -3.28 | -4.28 | -4.29 | 3.43 | 3.20 | 3.20 | 0.769 | 2.131 | 172.79 | 59.8 |
| 8.1 | -3.18 | -4.13 | -4.15 | 3.32 | 3.05 | 3.03 | 0.748 | 2.093 | 171.84 | 59.7 |
| 8.2 | -3.06 | -4.01 | -4.01 | 3.26 | 2.92 | 2.88 | 0.734 | 2.058 | 171.00 | 59.4 |
| 8.3 | -3.01 | -3.91 | -3.87 | 3.23 | 2.80 | 2.74 | 0.720 | 2.029 | 170.70 | 59.3 |
| 8.4 | -3.01 | -3.83 | -3.72 | 3.15 | 2.65 | 2.60 | 0.699 | 2.002 | 170.48 | 59.5 |
| 8.5 | -2.96 | -3.72 | -3.56 | 3.03 | 2.48 | 2.47 | 0.676 | 1.968 | 169.56 | 59.6 |
| 8.6 | -2.89 | -3.56 | -3.40 | 2.94 | 2.31 | 2.38 | 0.660 | 1.929 | 168.11 | 59.4 |
| 8.7 | -2.83 | -3.38 | -3.25 | 2.88 | 2.20 | 2.32 | 0.652 | 1.892 | 166.80 | 58.9 |
| 8.8 | -2.79 | -3.21 | -3.13 | 2.83 | 2.15 | 2.26 | 0.649 | 1.861 | 166.00 | 58.3 |
| 8.9 | -2.79 | -3.09 | -3.01 | 2.78 | 2.12 | 2.21 | 0.644 | 1.838 | 165.81 | 57.9 |
| 9.0 | -2.81 | -3.00 | -2.90 | 2.68 | 2.08 | 2.16 | 0.633 | 1.818 | 165.84 | 57.8 |
| 9.1 | -2.79 | -2.91 | -2.80 | 2.53 | 2.02 | 2.12 | 0.619 | 1.794 | 165.46 | 57.7 |
| 9.2 | -2.73 | -2.82 | -2.70 | 2.40 | 1.96 | 2.09 | 0.608 | 1.767 | 164.74 | 57.5 |
| 9.3 | -2.66 | -2.74 | -2.62 | 2.29 | 1.93 | 2.07 | 0.601 | 1.742 | 164.21 | 57.1 |
| 9.4 | -2.60 | -2.67 | -2.56 | 2.19 | 1.89 | 2.04 | 0.592 | 1.721 | 163.96 | 57.0 |
| 9.5 | -2.52 | -2.62 | -2.51 | 2.08 | 1.83 | 2.01 | 0.581 | 1.699 | 163.58 | 56.9 |
| 9.6 | -2.43 | -2.54 | -2.46 | 1.98 | 1.77 | 1.98 | 0.571 | 1.674 | 162.88 | 56.7 |
| 9.7 | -2.32 | -2.46 | -2.41 | 1.92 | 1.73 | 1.94 | 0.566 | 1.649 | 162.13 | 56.3 |
| 9.8 | -2.23 | -2.41 | -2.38 | 1.88 | 1.72 | 1.91 | 0.564 | 1.630 | 161.86 | 55.8 |
| 9.9 | -2.16 | -2.39 | -2.35 | 1.85 | 1.71 | 1.87 | 0.560 | 1.617 | 162.26 | 55.7 |
| 10.0 | -2.12 | -2.41 | -2.33 | 1.83 | 1.64 | 1.82 | 0.549 | 1.608 | 162.96 | 56.0 |
| 10.1 | -2.09 | -2.39 | -2.32 | 1.78 | 1.53 | 1.76 | 0.530 | 1.596 | 163.38 | 56.7 |
| 10.2 | -2.06 | -2.33 | -2.29 | 1.71 | 1.40 | 1.67 | 0.506 | 1.575 | 162.87 | 57.5 |
| 10.5 | -1.85 | -2.02 | -2.11 | 1.56 | 1.21 | 1.47 | 0.475 | 1.490 | 158.60 | 56.9 |
| 11.0 | -1.58 | -1.67 | -1.90 | 1.40 | 1.06 | 1.24 | 0.446 | 1.384 | 154.32 | 55.6 |
| 11.5 | -1.41 | -1.45 | -1.59 | 1.27 | 1.00 | 1.03 | 0.427 | 1.290 | 150.34 | 54.0 |
| 12.0 | -1.29 | -1.28 | -1.39 | 1.16 | 0.85 | 0.85 | 0.393 | 1.213 | 147.53 | 54.2 |
| 12.5 | -1.19 | -1.10 | -1.18 | 0.94 | 0.72 | 0.71 | 0.350 | 1.132 | 143.38 | 55.1 |
| 13.0 | -1.00 | -0.90 | -0.96 | 0.71 | 0.57 | 0.59 | 0.306 | 1.023 | 134.85 | 55.7 |
| 13.5 | -0.70 | -0.64 | -0.75 | 0.59 | 0.46 | 0.51 | 0.295 | 0.885 | 121.12 | 52.2 |
| 14.0 | -0.39 | -0.34 | -0.55 | 0.69 | 0.46 | 0.44 | 0.356 | 0.743 | 105.49 | 41.2 |
| 14.5 | -0.52 | -0.11 | -0.36 | 0.85 | 0.64 | 0.44 | 0.442 | 0.725 | 106.62 | 33.0 |
| 15.0 | -0.34 | -0.33 | -0.21 | 0.64 | 0.85 | 0.45 | 0.454 | 0.707 | 107.56 | 31.2 |
| 15.5 | -0.26 | -0.27 | -0.05 | 0.69 | 0.70 | 0.51 | 0.483 | 0.654 | 102.73 | 26.2 |
| 16.0 | -0.25 | -0.24 | -0.02 | 0.70 | 0.68 | 0.60 | 0.506 | 0.653 | 105.82 | 24.8 |
| 16.5 | -0.28 | -0.20 | -0.03 | 0.70 | 0.59 | 0.64 | 0.497 | 0.647 | 108.17 | 25.3 |

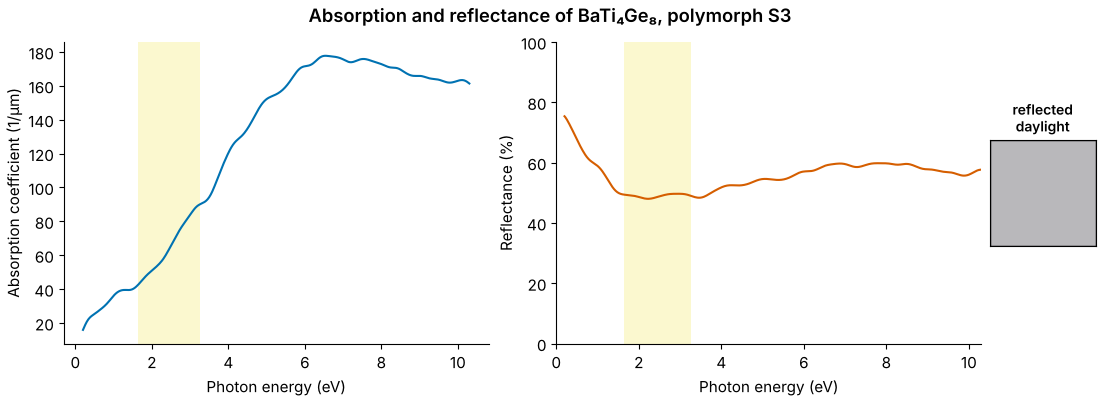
The absorption coefficient of the mean permittivity (left), and the reflectance face on as a mean over polarisations, smoothed by 0.05 eV (middle). Yellow marks the visible range. The square is the colour of reflected daylight.

Reflected daylight has the CIELAB coordinates L* 75, a* 1, b* -1, which is light grey.

#### Energy loss and films

A fast electron loses energy in proportion to −Im(1/ε), which peaks at a plasmon, where ε₁ passes through zero. A peak at which ε₁ stays far from zero comes from transitions between bands, and the main plasmon can lie above the range shown. Local fields, which are left out, move such peaks. The curve is highest near the end of its range, and isn't reliable there, since local fields can damp such a rise strongly and the calculated bands are running out.

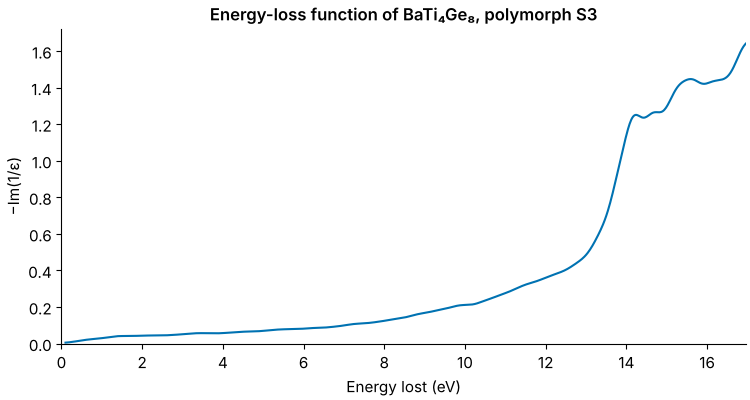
The loss function of the mean permittivity, as fast electrons would see it at small angles, smoothed by 0.1 eV.

A free-standing film of thickness d passes the share |(1 − r²) e^(iδ) / (1 − r² e^(2iδ))|² of the light, with r = (√ε − 1)/(√ε + 1) and δ = 2π √ε d/λ. The table gives it in %, for the mean permittivity.

| Wavelength (nm) | 5 nm | 20 nm | 50 nm |
| --- | --- | --- | --- |
| 193 | 34.1 | 2.5 | 0.0 |
| 248 | 28.6 | 2.8 | 0.0 |
| 355 | 32.8 | 6.1 | 0.4 |
| 405 | 33.7 | 6.6 | 0.6 |
| 486 | 37.0 | 8.2 | 1.3 |
| 589 | 43.6 | 11.1 | 2.7 |
| 656 | 45.6 | 12.0 | 3.1 |
| 1064 | 50.7 | 14.7 | 4.0 |
| 1550 | 52.6 | 15.8 | 4.5 |
| 2500 | 54.4 | 17.1 | 4.8 |

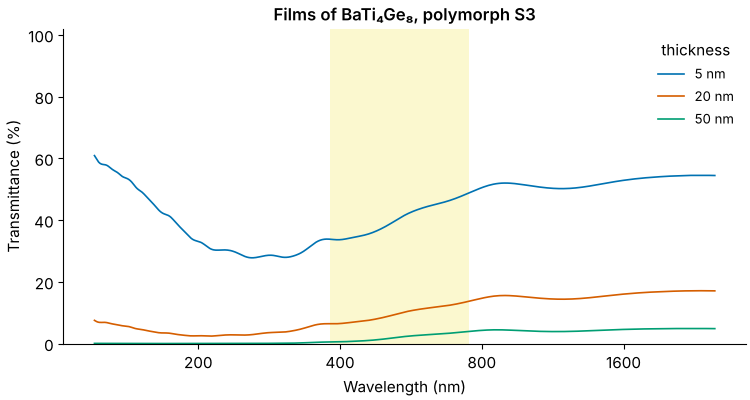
The transmittance of free-standing films of fine grains. Yellow marks the visible range.

#### Error bars

Each value was found again on each mesh alone. Its error bar is their standard deviation. The meshes are close to each other, and all have the same count along a₃, so that covers only part of the sampling's error, and not the smearing, the functional or the assumed damping. Every mesh has the carriers' plasma energies, whose own error is left out.

|  | Value | 5×3×2 | 6×3×2 | 7×4×2 | ± |
| --- | --- | --- | --- | --- | --- |
| Plasma edge along x, where ε₁ first rises through zero (eV) | 0.36 | 0.27 | 0.54 | 0.31 | 0.15 |
| Reflectance at 193 nm (%) | 58.5 | 58.2 | 58.9 | 58.4 | 0.3 |
| Reflectance at 450 nm (%) | 49.6 | 49.8 | 50.0 | 49.1 | 0.5 |
| Reflectance at 589 nm (%) | 48.2 | 48.0 | 48.2 | 48.5 | 0.2 |
| Reflectance at 1550 nm (%) | 60.9 | 60.6 | 61.7 | 60.8 | 0.6 |

#### Limits

n, k, α, the loss function and the films use the plain mean of ε, which is rough wherever ε₁ has unlike signs along the axes.

## Fermi surface and conduction of BaTi4Ge8 (S3)

The bands are VASP's, in r²SCAN, with a Hubbard U where the polymorph has one.

The values are those of state S3, which stands for the polymorph.

The cell, in Å, is the one relaxed in r²SCAN+rVV10, with 26 atoms. Tensors are in its Cartesian frame.

```
   -3.6822     0.0000     0.0000
    0.0000     7.3167     0.0000
    1.8411    -3.6583   -17.8424
```

The density was found in r²SCAN without spin polarisation or U, in VASP, with plane waves to 500 eV on a 9×9×9 mesh. The levels were then calculated on an 18×18×18 mesh, at 865 distinct points, and BoltzTraP2's Fourier series carried them to a 135×75×27 one. All that took 9906 s on 60 CPUs (AMD EPYC). These are the levels of the 8 bands that come nearest to the Fermi level, in eV from VASP's value of it, at the 120 points where one is nearest.

| k | Band 165 | Band 166 | Band 167 | Band 168 | Band 169 | Band 170 | Band 171 | Band 172 |
| --- | --- | --- | --- | --- | --- | --- | --- | --- |
| (−0.222, 0.444, 0) | −0.884 | −0.786 | −0.650 | −0.449 | −0.363 | −0.223 | 0.000 | 0.269 |
| (0.167, 0.222, 0.056) | −0.639 | −0.540 | −0.459 | −0.386 | −0.119 | 0.000 | 0.062 | 0.297 |
| (0.056, 0.222, 0.167) | −0.450 | −0.211 | −0.059 | 0.000 | 0.066 | 0.147 | 0.271 | 0.334 |
| (0.389, 0.056, 0.222) | −1.228 | −1.068 | −1.019 | −0.940 | −0.653 | −0.467 | 0.000 | 0.158 |
| (0.056, 0.222, 0.222) | −0.448 | −0.210 | −0.059 | 0.000 | 0.069 | 0.144 | 0.279 | 0.329 |
| (0.389, 0.056, 0.278) | −1.229 | −1.068 | −1.018 | −0.939 | −0.653 | −0.465 | 0.000 | 0.158 |
| (0.111, 0.278, 0.056) | −0.554 | −0.335 | −0.247 | −0.108 | −0.001 | 0.048 | 0.110 | 0.374 |
| (0.222, 0.389, 0.056) | −0.886 | −0.718 | −0.569 | −0.465 | −0.385 | −0.295 | 0.001 | 0.276 |
| (0.056, 0.167, 0.111) | −0.372 | −0.184 | −0.051 | −0.001 | 0.108 | 0.139 | 0.237 | 0.278 |
| (0, 0.222, 0.111) | −0.471 | −0.182 | −0.113 | 0.001 | 0.061 | 0.283 | 0.294 | 0.300 |
| (0.056, 0.222, 0.111) | −0.453 | −0.213 | −0.059 | −0.001 | 0.062 | 0.151 | 0.264 | 0.339 |
| (0.389, −0.333, 0.111) | −1.470 | −1.148 | −1.106 | −0.970 | −0.801 | −0.494 | −0.315 | 0.001 |
| (0.056, 0, 0.222) | −0.473 | −0.441 | −0.130 | −0.001 | 0.147 | 0.211 | 0.243 | 0.299 |
| (0.056, 0.222, 0.278) | −0.446 | −0.209 | −0.058 | 0.001 | 0.071 | 0.142 | 0.285 | 0.324 |
| (0.056, 0.222, 0.333) | −0.445 | −0.208 | −0.058 | 0.001 | 0.071 | 0.141 | 0.289 | 0.321 |
| (0.167, 0, 0.389) | −0.755 | −0.670 | −0.340 | −0.148 | −0.145 | 0.001 | 0.187 | 0.271 |
| (0.167, 0.222, 0) | −0.634 | −0.545 | −0.481 | −0.391 | −0.117 | 0.002 | 0.094 | 0.288 |
| (0.222, 0.389, 0) | −0.889 | −0.726 | −0.596 | −0.466 | −0.380 | −0.265 | −0.002 | 0.283 |
| (0.167, −0.278, 0.056) | −0.639 | −0.516 | −0.469 | −0.415 | −0.127 | −0.002 | 0.109 | 0.311 |
| (0.056, −0.333, 0.111) | −0.527 | −0.369 | −0.130 | −0.076 | 0.002 | 0.151 | 0.359 | 0.491 |
| (0.056, 0, 0.167) | −0.468 | −0.444 | −0.140 | 0.002 | 0.151 | 0.211 | 0.243 | 0.292 |
| (0.389, 0.056, 0.167) | −1.223 | −1.069 | −1.022 | −0.941 | −0.653 | −0.471 | 0.002 | 0.160 |
| (−0.056, 0.333, 0) | −0.541 | −0.348 | −0.126 | −0.069 | 0.003 | 0.130 | 0.363 | 0.496 |
| (0.056, 0.222, 0.056) | −0.455 | −0.215 | −0.058 | −0.003 | 0.058 | 0.154 | 0.257 | 0.344 |
| (0.056, −0.333, 0.056) | −0.532 | −0.362 | −0.128 | −0.073 | 0.003 | 0.144 | 0.360 | 0.492 |
| (−0.167, −0.222, 0.056) | −0.628 | −0.558 | −0.494 | −0.393 | −0.116 | 0.003 | 0.122 | 0.280 |
| (0.167, 0.167, 0.111) | −0.711 | −0.594 | −0.417 | −0.327 | −0.152 | 0.003 | 0.128 | 0.301 |
| (0.111, 0.278, 0.111) | −0.545 | −0.332 | −0.242 | −0.105 | −0.003 | 0.053 | 0.106 | 0.364 |
| (0.056, 0.167, 0.167) | −0.367 | −0.182 | −0.056 | 0.003 | 0.110 | 0.145 | 0.236 | 0.275 |
| (0.389, −0.333, 0.167) | −1.476 | −1.159 | −1.103 | −0.967 | −0.794 | −0.490 | −0.313 | −0.003 |
| (0.111, 0.111, 0.278) | −0.634 | −0.374 | −0.262 | −0.068 | 0.003 | 0.086 | 0.264 | 0.326 |
| (0.056, 0.222, 0) | −0.458 | −0.216 | −0.057 | −0.004 | 0.054 | 0.158 | 0.251 | 0.347 |
| (0.389, 0.222, 0) | −1.304 | −1.166 | −1.031 | −0.920 | −0.768 | −0.285 | −0.219 | 0.004 |
| (0.5, 0.222, 0) | −1.345 | −1.226 | −1.198 | −1.037 | −0.841 | −0.457 | −0.185 | −0.004 |
| (−0.167, 0.222, 0) | −0.614 | −0.586 | −0.501 | −0.394 | −0.116 | 0.004 | 0.154 | 0.269 |
| (−0.167, 0.278, 0) | −0.639 | −0.514 | −0.469 | −0.414 | −0.126 | −0.004 | 0.106 | 0.310 |
| (0, 0.333, 0) | −0.497 | −0.490 | −0.117 | 0.004 | 0.069 | 0.119 | 0.319 | 0.486 |
| (0.056, 0.333, 0) | −0.553 | −0.328 | −0.123 | −0.063 | 0.004 | 0.111 | 0.366 | 0.501 |
| (0.5, 0.222, 0.056) | −1.343 | −1.230 | −1.196 | −1.037 | −0.842 | −0.457 | −0.185 | −0.004 |
| (−0.167, 0.222, 0.056) | −0.621 | −0.573 | −0.500 | −0.394 | −0.116 | 0.004 | 0.143 | 0.273 |
| (0, 0.333, 0.056) | −0.497 | −0.470 | −0.093 | 0.004 | 0.048 | 0.118 | 0.323 | 0.490 |
| (0, −0.333, 0.056) | −0.501 | −0.498 | −0.139 | 0.004 | 0.086 | 0.119 | 0.317 | 0.483 |
| (0.389, −0.333, 0.056) | −1.467 | −1.139 | −1.109 | −0.973 | −0.806 | −0.497 | −0.316 | 0.004 |
| (0.5, −0.222, 0.056) | −1.347 | −1.222 | −1.200 | −1.038 | −0.841 | −0.457 | −0.185 | −0.004 |
| (0.056, 0, 0.111) | −0.463 | −0.448 | −0.149 | 0.004 | 0.154 | 0.212 | 0.243 | 0.287 |
| (0.5, 0.222, 0.111) | −1.342 | −1.232 | −1.195 | −1.037 | −0.842 | −0.456 | −0.185 | −0.004 |
| (0, 0.333, 0.111) | −0.497 | −0.444 | −0.072 | 0.004 | 0.026 | 0.117 | 0.326 | 0.493 |
| (0.222, 0.389, 0.111) | −0.883 | −0.711 | −0.543 | −0.468 | −0.389 | −0.321 | 0.004 | 0.271 |
| (0, −0.333, 0.111) | −0.503 | −0.498 | −0.154 | 0.004 | 0.097 | 0.120 | 0.315 | 0.481 |
| (0.5, −0.222, 0.111) | −1.347 | −1.220 | −1.201 | −1.038 | −0.841 | −0.457 | −0.185 | −0.004 |
| (0, 0.333, 0.167) | −0.497 | −0.416 | −0.058 | 0.004 | 0.010 | 0.116 | 0.330 | 0.496 |
| (0, −0.333, 0.167) | −0.503 | −0.498 | −0.160 | 0.004 | 0.101 | 0.120 | 0.314 | 0.480 |
| (0, 0.333, 0.222) | −0.497 | −0.392 | −0.059 | 0.004 | 0.006 | 0.116 | 0.333 | 0.498 |
| (0.056, 0, 0.278) | −0.478 | −0.437 | −0.120 | −0.004 | 0.144 | 0.211 | 0.242 | 0.307 |
| (0, 0.333, 0.278) | −0.497 | −0.374 | −0.068 | 0.004 | 0.010 | 0.115 | 0.335 | 0.499 |
| (0, 0.333, 0.333) | −0.497 | −0.367 | −0.072 | 0.004 | 0.012 | 0.115 | 0.336 | 0.499 |
| (−0.444, 0.333, 0) | −1.513 | −1.261 | −1.153 | −1.112 | −0.899 | −0.515 | −0.356 | −0.005 |
| (−0.389, 0.333, 0) | −1.465 | −1.134 | −1.111 | −0.975 | −0.809 | −0.499 | −0.317 | 0.005 |
| (−0.389, 0.278, 0.056) | −1.372 | −1.143 | −1.062 | −0.884 | −0.847 | −0.401 | −0.274 | −0.005 |
| (−0.444, 0.333, 0.056) | −1.512 | −1.260 | −1.153 | −1.112 | −0.900 | −0.516 | −0.355 | −0.005 |
| (0.222, −0.444, 0.056) | −0.881 | −0.792 | −0.655 | −0.454 | −0.360 | −0.211 | −0.005 | 0.273 |
| (0.389, 0.056, 0.111) | −1.214 | −1.071 | −1.027 | −0.944 | −0.652 | −0.476 | 0.005 | 0.162 |
| (0.444, −0.222, 0.111) | −1.330 | −1.231 | −1.136 | −1.010 | −0.820 | −0.402 | −0.205 | −0.005 |
| (0.222, 0.389, 0.167) | −0.881 | −0.707 | −0.523 | −0.474 | −0.391 | −0.337 | 0.005 | 0.268 |
| (−0.056, 0.222, 0) | −0.460 | −0.218 | −0.056 | −0.006 | 0.051 | 0.160 | 0.248 | 0.350 |
| (−0.389, 0.278, 0) | −1.374 | −1.143 | −1.062 | −0.885 | −0.845 | −0.400 | −0.273 | −0.006 |
| (0, 0.5, 0) | −0.530 | −0.406 | −0.061 | −0.042 | 0.006 | 0.248 | 0.394 | 0.415 |
| (0.056, 0, 0.056) | −0.459 | −0.450 | −0.155 | 0.006 | 0.157 | 0.212 | 0.243 | 0.283 |
| (0.056, 0.167, 0.056) | −0.377 | −0.186 | −0.046 | −0.006 | 0.105 | 0.135 | 0.238 | 0.280 |
| (0.056, 0.333, 0.056) | −0.565 | −0.306 | −0.120 | −0.057 | 0.006 | 0.088 | 0.370 | 0.508 |
| (−0.222, 0.444, 0.056) | −0.889 | −0.776 | −0.642 | −0.443 | −0.366 | −0.239 | 0.006 | 0.263 |
| (0, 0.5, 0.056) | −0.541 | −0.393 | −0.067 | −0.042 | 0.006 | 0.250 | 0.394 | 0.416 |
| (0.444, −0.333, 0.056) | −1.516 | −1.266 | −1.153 | −1.111 | −0.894 | −0.512 | −0.356 | −0.006 |
| (0.444, −0.222, 0.056) | −1.324 | −1.229 | −1.137 | −1.016 | −0.819 | −0.404 | −0.217 | 0.006 |
| (0.167, 0.222, 0.111) | −0.643 | −0.540 | −0.434 | −0.376 | −0.123 | −0.006 | 0.031 | 0.306 |
| (0, 0.5, 0.111) | −0.563 | −0.366 | −0.080 | −0.042 | 0.006 | 0.256 | 0.394 | 0.417 |
| (0, 0.5, 0.167) | −0.583 | −0.338 | −0.097 | −0.042 | 0.006 | 0.262 | 0.394 | 0.419 |
| (0.056, 0.167, 0.222) | −0.363 | −0.179 | −0.060 | 0.006 | 0.110 | 0.151 | 0.234 | 0.274 |
| (0, 0.5, 0.222) | −0.595 | −0.321 | −0.109 | −0.042 | 0.006 | 0.266 | 0.393 | 0.420 |
| (0.278, 0.167, 0.278) | −0.980 | −0.831 | −0.781 | −0.677 | −0.518 | −0.324 | −0.006 | 0.256 |
| (0.056, 0.333, 0.278) | −0.600 | −0.232 | −0.106 | −0.032 | −0.006 | 0.015 | 0.379 | 0.527 |
| (0.056, 0, 0) | −0.456 | −0.451 | −0.159 | 0.007 | 0.158 | 0.212 | 0.243 | 0.282 |
| (0.111, 0.278, 0) | −0.563 | −0.339 | −0.251 | −0.109 | −0.007 | 0.050 | 0.113 | 0.382 |
| (0, 0.222, 0.056) | −0.464 | −0.182 | −0.120 | −0.007 | 0.061 | 0.283 | 0.291 | 0.302 |
| (−0.222, −0.389, 0.056) | −0.891 | −0.733 | −0.620 | −0.469 | −0.374 | −0.235 | −0.007 | 0.291 |
| (0.056, −0.222, 0.056) | −0.461 | −0.218 | −0.055 | −0.007 | 0.049 | 0.161 | 0.246 | 0.351 |
| (0.222, −0.444, 0.111) | −0.880 | −0.795 | −0.657 | −0.456 | −0.359 | −0.207 | −0.007 | 0.274 |
| (0.278, 0.167, 0.222) | −0.978 | −0.832 | −0.785 | −0.676 | −0.516 | −0.324 | −0.007 | 0.256 |
| (0.167, 0.222, 0.278) | −0.650 | −0.544 | −0.409 | −0.300 | −0.156 | −0.054 | 0.007 | 0.323 |
| (0.056, 0, 0.333) | −0.482 | −0.433 | −0.112 | −0.007 | 0.141 | 0.211 | 0.242 | 0.315 |
| (0.5, 0.333, 0) | −1.521 | −1.335 | −1.169 | −1.154 | −0.907 | −0.496 | −0.380 | −0.008 |
| (0.389, 0.056, 0.056) | −1.199 | −1.073 | −1.033 | −0.948 | −0.651 | −0.484 | 0.008 | 0.164 |
| (0.389, 0.222, 0.056) | −1.308 | −1.164 | −1.031 | −0.920 | −0.766 | −0.282 | −0.206 | −0.008 |
| (0.5, −0.333, 0.056) | −1.522 | −1.334 | −1.168 | −1.154 | −0.907 | −0.496 | −0.380 | −0.008 |
| (0.056, 0.333, 0.111) | −0.577 | −0.283 | −0.116 | −0.051 | 0.008 | 0.063 | 0.373 | 0.515 |
| (0.5, −0.333, 0.111) | −1.523 | −1.333 | −1.168 | −1.154 | −0.908 | −0.496 | −0.380 | −0.008 |
| (−0.389, −0.333, 0.111) | −1.482 | −1.169 | −1.099 | −0.964 | −0.786 | −0.485 | −0.311 | −0.008 |
| (0.5, −0.333, 0.167) | −1.523 | −1.332 | −1.168 | −1.154 | −0.908 | −0.496 | −0.380 | −0.008 |
| (0.167, 0.222, 0.222) | −0.649 | −0.543 | −0.411 | −0.323 | −0.143 | −0.042 | 0.008 | 0.320 |
| (0.056, 0.333, 0.222) | −0.595 | −0.242 | −0.108 | −0.039 | 0.008 | 0.018 | 0.378 | 0.525 |
| (0.056, 0.167, 0.278) | −0.359 | −0.178 | −0.062 | 0.008 | 0.110 | 0.157 | 0.233 | 0.273 |
| (−0.167, 0.278, 0.056) | −0.637 | −0.507 | −0.472 | −0.411 | −0.124 | −0.009 | 0.098 | 0.310 |
| (0.5, 0.333, 0.056) | −1.521 | −1.335 | −1.169 | −1.154 | −0.907 | −0.496 | −0.380 | −0.009 |
| (0.444, −0.333, 0.111) | −1.521 | −1.272 | −1.152 | −1.109 | −0.887 | −0.507 | −0.358 | −0.009 |
| (0, 0.278, 0.167) | −0.500 | −0.340 | −0.078 | 0.009 | 0.032 | 0.195 | 0.307 | 0.408 |
| (0.111, 0.278, 0.167) | −0.537 | −0.329 | −0.237 | −0.101 | −0.009 | 0.061 | 0.103 | 0.355 |
| (0.056, 0.167, 0.333) | −0.356 | −0.176 | −0.064 | 0.009 | 0.109 | 0.161 | 0.232 | 0.272 |
| (0.056, 0.167, 0.389) | −0.355 | −0.176 | −0.064 | 0.009 | 0.109 | 0.162 | 0.232 | 0.272 |
| (0, −0.167, 0.056) | −0.370 | −0.200 | −0.030 | 0.010 | 0.080 | 0.199 | 0.295 | 0.326 |
| (0.056, 0.333, 0.167) | −0.588 | −0.260 | −0.112 | −0.045 | 0.010 | 0.038 | 0.376 | 0.521 |
| (0, 0.278, 0.222) | −0.493 | −0.340 | −0.071 | 0.010 | 0.032 | 0.195 | 0.309 | 0.410 |
| (0.056, 0, 0.389) | −0.485 | −0.430 | −0.106 | −0.010 | 0.139 | 0.211 | 0.241 | 0.322 |
| (0.389, 0.056, 0) | −1.181 | −1.075 | −1.040 | −0.954 | −0.651 | −0.492 | 0.011 | 0.167 |
| (0.389, −0.278, 0.056) | −1.378 | −1.145 | −1.063 | −0.888 | −0.839 | −0.397 | −0.268 | −0.011 |
| (0.167, −0.444, 0.111) | −0.719 | −0.588 | −0.450 | −0.395 | −0.203 | 0.011 | 0.261 | 0.434 |
| (0.278, 0.167, 0.167) | −0.974 | −0.836 | −0.798 | −0.671 | −0.510 | −0.323 | −0.011 | 0.257 |
| (0, 0.222, 0.167) | −0.477 | −0.182 | −0.107 | 0.011 | 0.060 | 0.283 | 0.296 | 0.299 |
| (0.444, −0.333, 0.167) | −1.526 | −1.279 | −1.152 | −1.108 | −0.879 | −0.500 | −0.361 | −0.011 |
| (0.111, 0.111, 0.222) | −0.629 | −0.381 | −0.265 | −0.076 | −0.011 | 0.101 | 0.268 | 0.331 |
| (0.167, 0, 0.333) | −0.756 | −0.670 | −0.341 | −0.152 | −0.148 | −0.011 | 0.187 | 0.283 |

For the density VASP printed:

```
       N       E                     dE             d eps       ncg     rms          rms(c)
DAV:   1    -0.413165544708E+03   -0.41317E+03   -0.16131E+01 74580   0.239E+01    0.103E+01
DAV:   2    -0.435990276644E+03   -0.22825E+02   -0.12838E+02 90975   0.690E+01    0.340E+01
DAV:   3    -0.413291308487E+03    0.22699E+02   -0.15211E+02 87720   0.405E+01    0.167E+01
DAV:   4    -0.410865761351E+03    0.24255E+01   -0.15322E+01 88050   0.184E+01    0.567E+00
DAV:   5    -0.410723074097E+03    0.14269E+00   -0.22758E+00 91170   0.858E+00    0.351E+00
DAV:   6    -0.410610414541E+03    0.11266E+00   -0.67207E-01 91095   0.455E+00    0.205E+00
DAV:   7    -0.410584413254E+03    0.26001E-01   -0.32800E-01 96735   0.365E+00    0.122E+00
DAV:   8    -0.410579122278E+03    0.52910E-02   -0.97915E-02 88905   0.249E+00    0.861E-01
DAV:   9    -0.410581586461E+03   -0.24642E-02   -0.60081E-02 94260   0.162E+00    0.507E-01
DAV:  10    -0.410582337610E+03   -0.75115E-03   -0.29987E-02 97485   0.142E+00    0.342E-01
DAV:  11    -0.410581830125E+03    0.50748E-03   -0.77035E-03 94320   0.780E-01    0.133E-01
DAV:  12    -0.410581902320E+03   -0.72195E-04   -0.22422E-03 87090   0.330E-01    0.907E-02
DAV:  13    -0.410581852432E+03    0.49887E-04   -0.38761E-04 56685   0.193E-01    0.371E-02
DAV:  14    -0.410581847259E+03    0.51733E-05   -0.11222E-04 43680   0.133E-01    0.116E-02
DAV:  15    -0.410581850284E+03   -0.30256E-05   -0.59747E-05 43080   0.974E-02    0.574E-03
DAV:  16    -0.410581852248E+03   -0.19639E-05   -0.39163E-05 41280   0.686E-02
   1 F= -.41058185E+03 E0= -.41055563E+03  d E =-.524438E-01
```

### The Fermi surface

Counting the electrons on the fine mesh at 300 K puts the Fermi level −1 meV from VASP's. The sheets are:

| Band | Share of the zone filled | States per eV and cell | Speed (10⁶ m/s) | Width (eV) |
| --- | --- | --- | --- | --- |
| 167 | 0.987 | 0.598 | 0.26 | 1.36 |
| 168 | 0.921 | 2.29 | 0.17 | 1.27 |
| 169 | 0.849 | 2.15 | 0.21 | 1.14 |
| 170 | 0.688 | 1.31 | 0.36 | 1.09 |
| 171 | 0.471 | 2.03 | 0.30 | 0.99 |
| 172 | 0.085 | 2.59 | 0.20 | 0.67 |

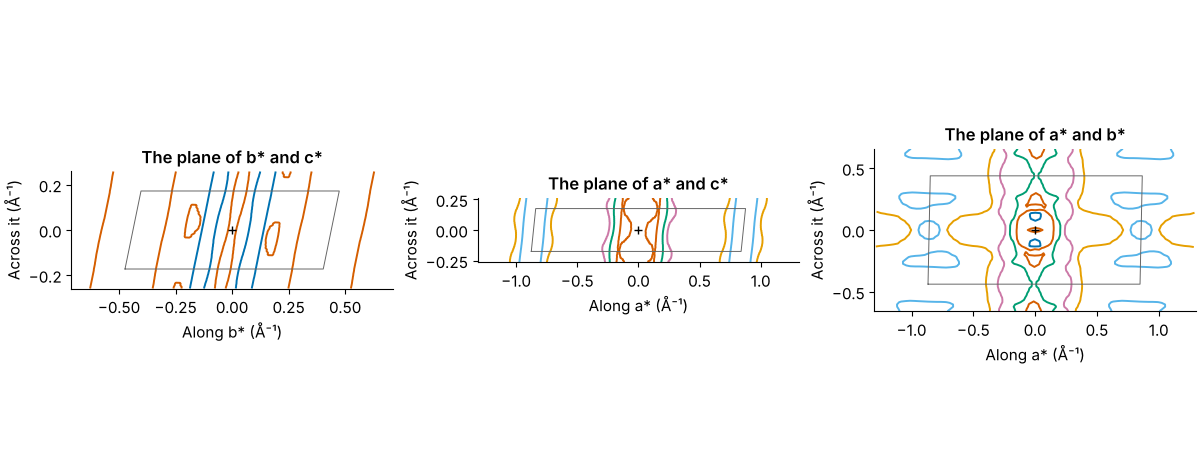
The Fermi surface of BaTi4Ge8 (S3), cut by three planes through Γ, which the cross marks. The grey outline is one cell of the reciprocal lattice, whose a*, b* and c* lie along the Cartesian directions (−0.99, 0.00, −0.10), (0.00, 0.98, −0.20) and (0.00, 0.00, −1.00). Colours tell the bands apart.

### Conduction

With one time τ between collisions, σ/τ = e² ∑ vv (−∂f/∂E) over a unit volume. At 300 K, in 10¹⁹ S/(m s), it is:

```
   12.126     0.000     0.000
    0.000     9.017     0.000
    0.000     0.000     0.645
```

Each principal value gives a plasma energy ħ√(σ/τε₀). With one free path λ instead, σ/λ is the same sum with each term over its speed. In 10¹⁴ S/m² it is:

```
    4.087     0.000     0.000
    0.000     3.574     0.000
    0.000     0.000     0.298
```

6 bands cross the Fermi level, with 0.42 states per eV and atom and a root mean square speed of 0.24×10⁶ m/s. The unscreened plasma energies along the principal axes are 0.56, 2.1 and 2.4 eV. The product of the resistivity and the free path is 38×10⁻¹⁶ Ω m², the inverse of the mean σ/λ, which is for grains side by side.

| T (K) | Fermi level (meV) | States per eV and atom | σ/τ (S/(m s)) | σ/τ on the coarser mesh | S (μV/K) | S on the coarser mesh |
| --- | --- | --- | --- | --- | --- | --- |
| 300 | −1 | 0.422 | 7.26×10¹⁹ | 5.99×10¹⁹ | +5.2 | +6.2 |
| 600 | −2 | 0.402 | 7.18×10¹⁹ | 5.88×10¹⁹ | +14.8 | +16.8 |
| 900 | −2 | 0.394 | 7.12×10¹⁹ | 5.80×10¹⁹ | +26.3 | +27.4 |

### Limits

Two bands touch within 0.1 eV of the Fermi level. The Fourier series rounds that crossing, which tends to make the density of states too high and the speeds too low. A mesh twice as coarse, on the same density, changes the mean σ/τ by 17%, and a Fourier series smooths the places where bands cross. Spin–orbit coupling is left out. The time between collisions wasn't calculated, since that needs the coupling to phonons, so no resistivity is predicted. One time for all carriers often gives a metal's Seebeck coefficient the wrong sign.

## Electron–phonon coupling and superconductivity of BaTi4Ge8 in polymorph S3

Structure: S3 (Imm2), 26 atoms

Phonons scatter a metal's electrons between states at the Fermi level, and the strength λ of that scattering sets their extra mass and whether they pair. It is λ = N Σ ⟨|∂H/∂q|²⟩/ω², summed over the modes of a supercell, where N is its density of states for one spin, q is a mode's mass-weighted amplitude, and the mean is over pairs of states at the Fermi level.

The modes are sorted by frequency into groups. A group's modes are displaced together, each by A/ω with a random sign, so that the mean square change ΔH of the Hamiltonian is A² times the group's sum, apart from cross terms that average out over patterns of signs. A is set so that no atom moves by more than 0.04 Å. VASP calculates each arrangement forward and reversed. Its Hamiltonian is rebuilt among the states at rest within 2 eV of the Fermi level, from its levels and the overlaps of the smooth orbitals, and ΔH is half the difference of the two.

Gaussians stand for the Fermi surface, and their width is their standard deviation. S is the weighted sum of |ΔH|² over pairs of different states, and P their weight. Pairs that lie too close in wave vector for the supercell to tell apart have the rest of the weight, n² − P, where n is the mesh's own density of states. They take D, the variance of the states' own shifts. So the mean square is [S + (n² − P) D]/n², or S/P where P exceeds n².

The modes are those of the learned potential PET-MAD. The same runs correct their stiffness: r is DFT's restoring work on a group, −Σ F·u over the atoms' forces and displacements, over the potential's, which is A² for each mode. A group's coupling is then λ = N × mean square/(A² r), and its frequency is the potential's times √r.

### The density of states

The electron density of the primitive cell of 26 atoms was converged on a mesh of 7×4×2, in r²SCAN+rVV10:

```
ENCUT = 500
EDIFF = 2.5999999999999997e-06
NBANDS = 194
ISMEAR = 0
SIGMA = 0.15
METAGGA = R2SCAN
LUSE_VDW = True
BPARAM = 11.95
CPARAM = 0.0093
ISYM = -1
```

```
       N       E                     dE             d eps       ncg     rms          rms(c)
DAV:   1    -0.404261189740E+03   -0.40426E+03   -0.13830E+01 16370   0.383E+01    0.934E+00
DAV:   2    -0.425314131569E+03   -0.21053E+02   -0.55649E+01 18540   0.548E+01    0.344E+01
DAV:   3    -0.400763496298E+03    0.24551E+02   -0.67355E+01 18860   0.440E+01    0.724E+00
DAV:   4    -0.401721690343E+03   -0.95819E+00   -0.83408E+00 17600   0.165E+01    0.377E+00
DAV:   5    -0.401762882175E+03   -0.41192E-01   -0.18171E+00 19250   0.799E+00    0.285E+00
DAV:   6    -0.401704140168E+03    0.58742E-01   -0.46697E-01 18330   0.555E+00    0.247E+00
DAV:   7    -0.401631323749E+03    0.72816E-01   -0.35635E-01 18010   0.410E+00    0.146E+00
DAV:   8    -0.401619407055E+03    0.11917E-01   -0.25099E-01 17340   0.337E+00    0.827E-01
DAV:   9    -0.401624620675E+03   -0.52136E-02   -0.90545E-02 18130   0.248E+00    0.658E-01
DAV:  10    -0.401626506649E+03   -0.18860E-02   -0.38659E-02 17300   0.200E+00    0.418E-01
DAV:  11    -0.401627994284E+03   -0.14876E-02   -0.19919E-02 18250   0.122E+00    0.265E-01
DAV:  12    -0.401627401432E+03    0.59285E-03   -0.60588E-03 17130   0.897E-01    0.123E-01
DAV:  13    -0.401627628528E+03   -0.22710E-03   -0.39339E-03 17410   0.550E-01    0.115E-01
DAV:  14    -0.401627550227E+03    0.78301E-04   -0.17714E-03 18740   0.347E-01    0.633E-02
DAV:  15    -0.401627561546E+03   -0.11320E-04   -0.41152E-04 17070   0.178E-01    0.409E-02
DAV:  16    -0.401627543694E+03    0.17852E-04   -0.20235E-04 17250   0.138E-01    0.258E-02
DAV:  17    -0.401627536211E+03    0.74831E-05   -0.12393E-04 18970   0.839E-02    0.136E-02
DAV:  18    -0.401627533797E+03    0.24138E-05   -0.32107E-05 13010   0.565E-02    0.916E-03
DAV:  19    -0.401627531148E+03    0.26496E-05   -0.89586E-06  8790   0.352E-02    0.491E-03
DAV:  20    -0.401627529627E+03    0.15204E-05   -0.94101E-06  9290   0.283E-02
   1 F= -.40162753E+03 E0= -.40156773E+03  d E =-.119597E+00
 E-fermi :   6.2788
```

With that density and the kinetic-energy density held, the levels were found again on a mesh of 14×7×3, where the electrons fill them to 6.2613 eV. That mesh gives:

| Gaussians' width (eV) | States per eV, spin and cell at the Fermi level |
| --- | --- |
| 0.05 | 5.3199 |
| 0.1 | 5.2156 |
| 0.15 | 5.0977 |
| 0.2 | 5.0749 |
| 0.3 | 5.1969 |

With Gaussians of 0.1 eV, from −1 to +1 eV about the Fermi level in steps of 0.05 eV, it is:

```
6.934 6.499 6.199 6.050 5.965 5.824 5.590 5.347 5.211 5.229 5.374 5.584 5.759 5.775 5.579 5.255 4.985 4.899 4.984 5.124 5.216 5.230 5.167 5.017 4.790 4.557 4.444 4.582 5.033 5.739 6.528 7.172 7.479 7.409 7.140 6.954 7.037 7.398 7.955 8.637 9.403
```

λ and the Sommerfeld coefficient take the density of states at 0.05 eV, 0.409 per eV and atom, the narrowest width that agrees within a tenth with the 0.422 of the carriers' calculation, which interpolates the bands and smears them as at 300 K. Their difference is taken as its error, which that choice keeps under a tenth.

### The main supercell, of 52 atoms

Its vectors are 7.36, 8.19 and 18.31 Å long. The potential's phonons, in THz, are:

```
1.29 1.29 1.51 1.53 1.60 1.81 1.89 1.99 1.99 2.04 2.11 2.18 2.23 2.26 2.40 2.42
2.50 2.60 2.61 2.71 2.73 2.75 2.83 2.87 2.97 3.05 3.08 3.14 3.21 3.23 3.25 3.29
3.35 3.39 3.46 3.48 3.51 3.60 3.73 3.75 3.76 3.81 3.81 3.83 3.84 3.85 3.85 3.87
3.92 3.94 3.95 4.02 4.06 4.12 4.16 4.18 4.18 4.22 4.28 4.33 4.35 4.36 4.39 4.40
4.46 4.46 4.51 4.52 4.59 4.78 4.94 4.97 5.00 5.02 5.05 5.20 5.24 5.25 5.32 5.43
5.46 5.50 5.56 5.75 5.77 5.88 5.94 5.97 6.08 6.17 6.21 6.23 6.29 6.30 6.38 6.39
6.41 6.42 6.43 6.45 6.48 6.49 6.54 6.58 6.60 6.62 6.69 6.72 6.74 6.76 6.76 6.78
6.82 6.95 6.95 6.99 7.04 7.14 7.18 7.20 7.23 7.24 7.35 7.36 7.41 7.45 7.47 7.49
7.53 7.54 7.57 7.61 7.66 7.66 7.71 7.82 7.82 7.83 7.93 7.96 8.14 8.29 8.29 8.40
8.47 8.57 8.68 8.69 8.84 8.88 8.95 9.06 9.09
```

| Group | Modes | From (THz) | To (THz) | Geometric mean (THz) | Share on Ti | Share on Ge | Share on Ba |
| --- | --- | --- | --- | --- | --- | --- | --- |
| 1 | 14 | 1.29 | 2.26 | 1.81 | 0.09 | 0.49 | 0.41 |
| 2 | 20 | 2.40 | 3.39 | 2.90 | 0.08 | 0.72 | 0.20 |
| 3 | 36 | 3.46 | 4.78 | 4.05 | 0.15 | 0.80 | 0.05 |
| 4 | 39 | 4.94 | 6.74 | 5.93 | 0.36 | 0.64 | 0.00 |
| 5 | 44 | 6.76 | 9.09 | 7.71 | 0.57 | 0.43 | 0.00 |

At rest, on a 4×4×2 mesh of 16 distinct wave vectors, VASP gave the lines below. Each batch of displaced runs had its own run at rest, so n and P can differ in their last digits from those shown.

```
       N       E                     dE             d eps       ncg     rms          rms(c)
DAV:   1    -0.806253002641E+03   -0.80625E+03   -0.25162E+01 18105   0.302E+01    0.110E+01
DAV:   2    -0.830111164534E+03   -0.23858E+02   -0.12670E+02 19710   0.552E+01    0.335E+01
DAV:   3    -0.803204353434E+03    0.26907E+02   -0.99251E+01 20790   0.348E+01    0.943E+00
DAV:   4    -0.803538320394E+03   -0.33397E+00   -0.11734E+01 21585   0.134E+01    0.522E+00
DAV:   5    -0.803519239173E+03    0.19081E-01   -0.22197E+00 20385   0.663E+00    0.422E+00
DAV:   6    -0.803404582119E+03    0.11466E+00   -0.53324E-01 20265   0.421E+00    0.351E+00
DAV:   7    -0.803237393671E+03    0.16719E+00   -0.69441E-01 20820   0.397E+00    0.192E+00
DAV:   8    -0.803230842216E+03    0.65515E-02   -0.51798E-01 20040   0.321E+00    0.104E+00
DAV:   9    -0.803243189587E+03   -0.12347E-01   -0.17686E-01 21390   0.236E+00    0.857E-01
DAV:  10    -0.803245495730E+03   -0.23061E-02   -0.80379E-02 21285   0.166E+00    0.592E-01
DAV:  11    -0.803248452949E+03   -0.29572E-02   -0.40813E-02 18840   0.147E+00    0.467E-01
DAV:  12    -0.803246578168E+03    0.18748E-02   -0.18190E-02 22485   0.836E-01    0.299E-01
DAV:  13    -0.803245671640E+03    0.90653E-03   -0.80247E-03 19080   0.604E-01    0.124E-01
DAV:  14    -0.803245867276E+03   -0.19564E-03   -0.46777E-03 19500   0.404E-01    0.904E-02
DAV:  15    -0.803245910620E+03   -0.43344E-04   -0.14519E-03 21630   0.231E-01    0.702E-02
DAV:  16    -0.803245878534E+03    0.32085E-04   -0.45457E-04 22020   0.123E-01    0.432E-02
DAV:  17    -0.803245863937E+03    0.14597E-04   -0.25927E-04 18645   0.924E-02    0.161E-02
DAV:  18    -0.803245866566E+03   -0.26288E-05   -0.78815E-05 17400   0.591E-02    0.111E-02
DAV:  19    -0.803245864912E+03    0.16541E-05   -0.18906E-05  9870   0.308E-02
   1 F= -.80324586E+03 E0= -.80312944E+03  d E =-.232858E+00
 E-fermi :   6.2586
```

The root mean square force is 0.010 eV/Å. The levels within 0.45 eV of the Fermi level, measured from it, are:

```
(0.125, −0.375, −0.25): −0.424 −0.395 −0.178 −0.110 −0.098 −0.083 0.078 0.298 0.424
(0.125, −0.375, 0.25): −0.370 −0.243 −0.185 −0.114 −0.100 −0.072 0.054 0.188
(0.125, −0.125, −0.25): −0.406 −0.309 −0.182 −0.054 −0.024 −0.005 0.100 0.135 0.226 0.296 0.397
(0.125, −0.125, 0.25): −0.393 −0.306 −0.179 −0.063 −0.035 0.004 0.097 0.155 0.229 0.283 0.401
(0.125, 0.125, −0.25): −0.393 −0.333 −0.168 0.038 0.114 0.120 0.153 0.273 0.332 0.433
(0.125, 0.125, 0.25): −0.402 −0.325 −0.193 0.038 0.112 0.129 0.156 0.271 0.323 0.423
(0.125, 0.375, −0.25): −0.347 −0.241 −0.234 −0.108 −0.031 0.015 0.034 0.065 0.374
(0.125, 0.375, 0.25): −0.340 −0.331 −0.164 −0.120 −0.054 −0.004 0.005 0.143 0.342
(0.375, −0.375, −0.25): −0.340 −0.286 −0.130 0.108 0.184 0.255 0.353 0.433
(0.375, −0.375, 0.25): −0.412 −0.197 −0.139 0.105 0.165 0.247 0.394
(0.375, −0.125, −0.25): −0.332 −0.206 −0.096 −0.073 0.090 0.211 0.310
(0.375, −0.125, 0.25): −0.427 −0.328 −0.206 −0.140 −0.081 0.081 0.204 0.308
(0.375, 0.125, −0.25): −0.424 −0.392 −0.294 −0.288 −0.203 −0.132 0.140 0.209 0.300 0.410
(0.375, 0.125, 0.25): −0.419 −0.406 −0.332 −0.300 −0.210 −0.143 0.146 0.211 0.321 0.423
(0.375, 0.375, −0.25): −0.373 −0.326 −0.214 −0.197 −0.129 0.039 0.115 0.336 0.446
(0.375, 0.375, 0.25): −0.410 −0.393 −0.177 −0.157 −0.035 0.081 0.100 0.294 0.443
```

With Gaussians of 0.15 eV this mesh has n = 10.3853 states per eV and spin, and its pairs of different states have the weight P = 95.8538 per eV².

As an example of the elements, these are the sizes in meV of pattern 1's ΔH among the levels nearest the Fermi level at (0.125, −0.125, −0.25), which lie at −0.182, −0.054, −0.024, −0.005, 0.100 and 0.135 eV:

```
Group 1
   4.22    5.76    0.97    8.81    4.30    2.87
   5.76    1.22    1.24    1.67    3.55    1.16
   0.97    1.24    0.86    1.28    3.14    1.33
   8.81    1.67    1.28    3.96    2.67    1.24
   4.30    3.55    3.14    2.67    3.72    1.81
   2.87    1.16    1.33    1.24    1.81    0.99
Group 2
   5.86    7.92    1.54    3.89    4.94    4.22
   7.92    6.84    2.44    4.02    5.99    4.01
   1.54    2.44    0.38    5.60    5.80    4.28
   3.89    4.02    5.60    1.81    6.96    2.88
   4.94    5.99    5.80    6.96    0.09    3.90
   4.22    4.01    4.28    2.88    3.90    3.12
Group 3
  10.28    4.45    1.42    5.31    1.97    3.40
   4.45    7.37    5.08    6.95    1.64    3.55
   1.42    5.08    6.09    2.30    2.35    0.56
   5.31    6.95    2.30    1.94    3.49    1.85
   1.97    1.64    2.35    3.49    3.20    3.72
   3.40    3.55    0.56    1.85    3.72    0.67
Group 4
   2.46    2.85    1.19    6.20    3.16    2.88
   2.85    9.79    1.13    7.41    3.76    7.50
   1.19    1.13    5.15    2.29    9.23    1.15
   6.20    7.41    2.29    2.02    3.56    6.23
   3.16    3.76    9.23    3.56    6.23    4.92
   2.88    7.50    1.15    6.23    4.92    1.93
Group 5
  10.61   10.83    3.33   24.26    3.27    4.47
  10.83    7.13    6.84    4.67    3.24    7.81
   3.33    6.84    0.19    4.91    2.65    1.16
  24.26    4.67    4.91   10.66    1.47    5.34
   3.27    3.24    2.65    1.47    7.95    7.02
   4.47    7.81    1.16    5.34    7.02    1.55
```

Pattern 1. VASP's last line for each group, forward and then reversed:

```
   1 F= -.80323868E+03 E0= -.80312187E+03  d E =-.233616E+00
   1 F= -.80323868E+03 E0= -.80312258E+03  d E =-.232210E+00
   1 F= -.80321639E+03 E0= -.80310065E+03  d E =-.231484E+00
   1 F= -.80321511E+03 E0= -.80309798E+03  d E =-.234263E+00
   1 F= -.80319692E+03 E0= -.80308223E+03  d E =-.229376E+00
   1 F= -.80319907E+03 E0= -.80308067E+03  d E =-.236797E+00
   1 F= -.80312044E+03 E0= -.80300392E+03  d E =-.233055E+00
   1 F= -.80312414E+03 E0= -.80300717E+03  d E =-.233939E+00
   1 F= -.80312148E+03 E0= -.80300459E+03  d E =-.233798E+00
   1 F= -.80311766E+03 E0= -.80300094E+03  d E =-.233432E+00
```

| Group | A² (meV) | DFT's work (meV) | S (meV²/eV²) | D (meV²) | Mean square (meV²) | Its λ |
| --- | --- | --- | --- | --- | --- | --- |
| 1 | 1.0302 | 15.20 | 656.941 | 5.967 | 6.755 | 0.0688 |
| 2 | 2.7815 | 60.81 | 2532.871 | 22.523 | 25.990 | 0.0919 |
| 3 | 2.3485 | 96.15 | 1660.152 | 34.128 | 19.190 | 0.0776 |
| 4 | 5.9990 | 248.87 | 3037.281 | 20.573 | 30.450 | 0.0515 |
| 5 | 5.6600 | 252.45 | 4009.975 | 34.699 | 41.040 | 0.0765 |

Pattern 2. VASP's last line for each group, forward and then reversed:

```
   1 F= -.80324139E+03 E0= -.80312443E+03  d E =-.233928E+00
   1 F= -.80324131E+03 E0= -.80312539E+03  d E =-.231837E+00
   1 F= -.80322286E+03 E0= -.80310684E+03  d E =-.232035E+00
   1 F= -.80322230E+03 E0= -.80310551E+03  d E =-.233574E+00
   1 F= -.80320015E+03 E0= -.80308365E+03  d E =-.233007E+00
   1 F= -.80319982E+03 E0= -.80308313E+03  d E =-.233367E+00
   1 F= -.80314258E+03 E0= -.80302684E+03  d E =-.231494E+00
   1 F= -.80314446E+03 E0= -.80302696E+03  d E =-.235006E+00
   1 F= -.80312431E+03 E0= -.80300889E+03  d E =-.230841E+00
   1 F= -.80312637E+03 E0= -.80300859E+03  d E =-.235566E+00
```

| Group | A² (meV) | DFT's work (meV) | S (meV²/eV²) | D (meV²) | Mean square (meV²) | Its λ |
| --- | --- | --- | --- | --- | --- | --- |
| 1 | 0.6457 | 9.68 | 282.150 | 5.882 | 3.270 | 0.0531 |
| 2 | 2.2039 | 47.57 | 2048.485 | 16.266 | 20.803 | 0.0928 |
| 3 | 2.3119 | 92.53 | 1127.241 | 14.894 | 12.109 | 0.0498 |
| 4 | 5.0509 | 205.69 | 2560.718 | 35.543 | 27.697 | 0.0556 |
| 5 | 5.4424 | 240.69 | 3238.155 | 38.436 | 34.300 | 0.0665 |

Pattern 3. VASP's last line for each group, forward and then reversed:

```
   1 F= -.80324200E+03 E0= -.80312511E+03  d E =-.233769E+00
   1 F= -.80324233E+03 E0= -.80312638E+03  d E =-.231904E+00
   1 F= -.80322861E+03 E0= -.80311256E+03  d E =-.232103E+00
   1 F= -.80322750E+03 E0= -.80311074E+03  d E =-.233510E+00
   1 F= -.80318314E+03 E0= -.80306748E+03  d E =-.231319E+00
   1 F= -.80318665E+03 E0= -.80306889E+03  d E =-.235523E+00
   1 F= -.80313101E+03 E0= -.80301436E+03  d E =-.233303E+00
   1 F= -.80312051E+03 E0= -.80300376E+03  d E =-.233518E+00
   1 F= -.80313534E+03 E0= -.80301848E+03  d E =-.233721E+00
   1 F= -.80313498E+03 E0= -.80301820E+03  d E =-.233561E+00
```

| Group | A² (meV) | DFT's work (meV) | S (meV²/eV²) | D (meV²) | Mean square (meV²) | Its λ |
| --- | --- | --- | --- | --- | --- | --- |
| 1 | 0.6023 | 7.75 | 404.661 | 5.710 | 4.387 | 0.0764 |
| 2 | 1.6491 | 35.38 | 2014.297 | 13.265 | 20.152 | 0.1202 |
| 3 | 3.0737 | 122.98 | 2339.194 | 35.348 | 25.621 | 0.0792 |
| 4 | 5.9600 | 241.85 | 2858.360 | 48.033 | 31.846 | 0.0542 |
| 5 | 5.0357 | 222.70 | 3913.532 | 28.683 | 39.477 | 0.0828 |

Here N = 2 × 5.3199 = 10.6399 per eV, which is kept at every width. Averaged over the patterns:

| Group | r | Frequency times √r (THz) | λ at 0.05 eV | λ at 0.1 eV | λ at 0.15 eV | λ at 0.2 eV | λ at 0.3 eV |
| --- | --- | --- | --- | --- | --- | --- | --- |
| 1 | 1.015 | 1.82 | 0.0521 | 0.0609 | 0.0661 | 0.0691 | 0.0703 |
| 2 | 1.082 | 3.02 | 0.1394 | 0.1110 | 0.1017 | 0.0943 | 0.0813 |
| 3 | 1.120 | 4.29 | 0.0527 | 0.0628 | 0.0688 | 0.0727 | 0.0752 |
| 4 | 1.049 | 6.08 | 0.0448 | 0.0513 | 0.0537 | 0.0566 | 0.0611 |
| 5 | 1.008 | 7.74 | 0.0583 | 0.0689 | 0.0753 | 0.0791 | 0.0824 |
| Sum |  |  | 0.3473 | 0.3550 | 0.3656 | 0.3718 | 0.3704 |

### The coupling and the temperature

| Gaussians' width (eV) | States per eV and atom at the Fermi level | λ in 52 atoms, at a fixed density of states |
| --- | --- | --- |
| 0.05 | 0.4092 | 0.347 |
| 0.1 | 0.4012 | 0.355 |
| 0.15 | 0.3921 | 0.366 |
| 0.2 | 0.3904 | 0.372 |
| 0.3 | 0.3998 | 0.370 |

The main supercell's patterns give 0.366, 0.318 and 0.413 at 0.15 eV, and their mean is λ = 0.366. Each group's standard deviation over the patterns, as a share of its mean, is 0.18, 0.16, 0.24, 0.04 and 0.11. Times its part of λ and over √3, these give 0.0068, 0.0093, 0.0096, 0.0012 and 0.0047, which in quadrature are the sampling error. The other errors are the average's largest change over the widths at which its mesh keeps half its density of states, and the density of states' error, given above:

| Sampling | Difference from the smaller cell, its sampling included | Gaussians' width in the average | In the density of states | In quadrature |
| --- | --- | --- | --- | --- |
| 0.016 | not tested | 0.018 | 0.011 | 0.027 |

At 47.99 K for each THz the groups' frequencies are 87, 145, 206, 292 and 372 K. Weighted by their parts of λ, their logarithmic mean is ω_log = 190 K and their root mean square is ω₂ = 237 K.

Allen and Dynes's formula is Tc = f₁ f₂ (ω_log/1.2) exp[−1.04 (1 + λ)/(λ − μ* (1 + 0.62 λ))], with f₁ = [1 + (λ/(2.46 (1 + 3.8 μ*)))^(3/2)]^(1/3) and f₂ = 1 + (ω₂/ω_log − 1) λ²/(λ² + (1.82 (1 + 6.3 μ*) ω₂/ω_log)²). It is zero where the denominator isn't positive. For μ* = 0.1 the denominator is 0.243, f₁ = 1.012 and f₂ = 1.002. In K, at λ and at the two ends of its bar:

| Coulomb repulsion μ*, a setting | At λ = 0.37 | At λ = 0.34 | At λ = 0.39 |
| --- | --- | --- | --- |
| 0 | 3.3 | 2.7 | 4.1 |
| 0.1 | 0.46 | 0.27 | 0.72 |
| 0.13 | 0.16 | 0.07 | 0.30 |
| 0.16 | 0.04 | 0.01 | 0.09 |

The electrons' heat capacity is γT, with γ = (π²k²/3) × 0.4092 per eV and atom × (1 + λ) = 1.317 mJ/K² for a mole of atoms.

The density's relative error, 0.031, moves both factors, and λ's other errors come to 0.024, so γ's bar is 0.965 × √(0.024² + [0.031 × (1 + 2λ)]²) = 0.057 mJ/K².

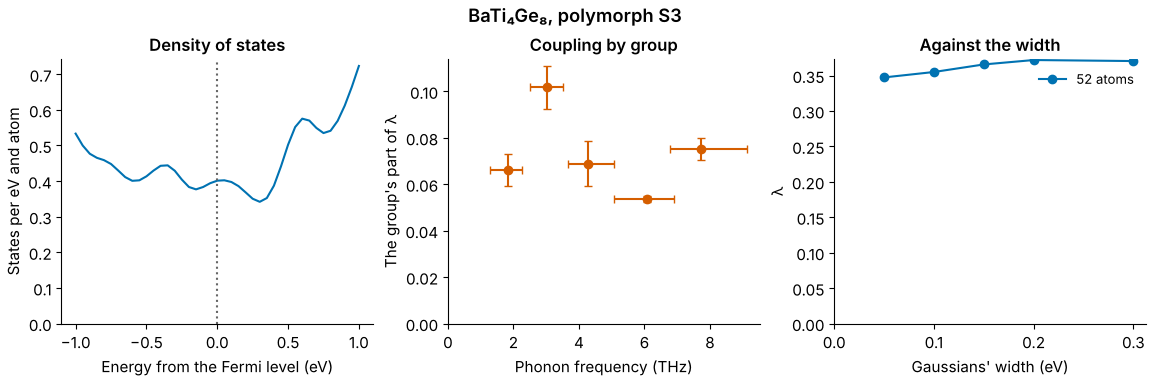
The density of states of both spins, with Gaussians of 0.1 eV (left). Each group of phonons' part of the coupling λ in the main supercell, with its range of frequencies and its sampling error (middle). The whole of λ against the width of the Gaussians that stand for the Fermi surface, at a fixed density of states (right).

### Limits

The main supercell holds 2 of the phonons' wave vectors.

A supercell of 104 atoms wasn't run, so λ's change with the cell's size is untested.

The Coulomb repulsion μ* wasn't calculated, so the temperature is given for several settings, and always with the same mean phonon.

Every mode takes its group's mean correction to the stiffness, though the coupling itself softens the modes that couple most. Using the mean therefore tends to underestimate λ, which no bar covers.

The theory is isotropic and harmonic. Spin polarisation, spin fluctuations and spin–orbit coupling are left out, and no bar covers those or the functional's error.

### Wall time and hardware

Phonons by finite displacements in PET-MAD, supercells of 104 and 52 atoms: 180 s of wall time on 16 virtual x86-64 CPUs (AMD EPYC), loading included
VASP, r²SCAN+rVV10, 26 atoms on 147 wave vectors: 2321 s of wall time on 60 virtual x86-64 CPUs
VASP, r²SCAN+rVV10, displaced supercell of 52 atoms on 16 wave vectors: a median of 1457 s of wall time each over 30 runs, on 60 virtual x86-64 CPUs

## Molecular dynamics of BaTi4Ge8, polymorph S3

Classical molecular dynamics in a learned interatomic potential, by velocity Verlet with stochastic rescaling of the velocities and of the cell, which sample the constant-temperature, constant-pressure ensemble. It asks whether the structure survives heat, where it melts, and how its atoms move. The nuclei are classical, which overstates the heat capacity and the expansion of light or stiffly bound atoms near room temperature, and understates their motion. The potential has no explicit electrons. The runs last tens of picoseconds in small boxes, so surviving them shows that nothing happens quickly, and says nothing of slow decomposition.

### The box

Relaxed again in the learned potential, the cell has 26 atoms, with a = 3.703, b = 7.344 and c = 18.155 Å, α = 101.7°, β = 95.9° and γ = 90.0°. Its volume is 18.498 Å³ per atom, 0.1% more than in r²SCAN+rVV10. This is the smallest cell with its shortest edges, and all directions below refer to it.

| Atom | Element | x | y | z |
| --- | --- | --- | --- | --- |
| 1 | Ti | 0.9023 | 0.9023 | 0.8045 |
| 2 | Ti | 0.5935 | 0.0935 | 0.1870 |
| 3 | Ti | 0.1563 | 0.4117 | 0.3125 |
| 4 | Ti | 0.5165 | 0.7646 | 0.0331 |
| 5 | Ti | 0.8992 | 0.3992 | 0.7985 |
| 6 | Ti | 0.5986 | 0.5986 | 0.1972 |
| 7 | Ti | 0.1563 | 0.9008 | 0.3125 |
| 8 | Ti | 0.5165 | 0.2685 | 0.0331 |
| 9 | Ge | 0.3788 | 0.6336 | 0.7576 |
| 10 | Ge | 0.0837 | 0.8326 | 0.1675 |
| 11 | Ge | 0.7163 | 0.4346 | 0.4327 |
| 12 | Ge | 0.8328 | 0.0174 | 0.6656 |
| 13 | Ge | 0.6646 | 0.1646 | 0.3293 |
| 14 | Ge | 0.0330 | 0.0330 | 0.0660 |
| 15 | Ge | 0.9576 | 0.7062 | 0.9153 |
| 16 | Ge | 0.4588 | 0.9588 | 0.9175 |
| 17 | Ge | 0.3788 | 0.1239 | 0.7576 |
| 18 | Ge | 0.0837 | 0.3349 | 0.1675 |
| 19 | Ge | 0.7163 | 0.9981 | 0.4327 |
| 20 | Ge | 0.8328 | 0.6481 | 0.6656 |
| 21 | Ge | 0.6737 | 0.6737 | 0.3475 |
| 22 | Ge | 0.0339 | 0.5339 | 0.0678 |
| 23 | Ge | 0.9576 | 0.2090 | 0.9153 |
| 24 | Ge | 0.4576 | 0.4576 | 0.9152 |
| 25 | Ba | 0.2603 | 0.7603 | 0.5206 |
| 26 | Ba | 0.2883 | 0.2883 | 0.5766 |

It was repeated 4×2×1 times, which gives 208 atoms and a box 14.4 Å wide at its narrowest. The time step was 3 fs, set by the lightest atom.

### Heating until it flows

Three independent runs began at 100 K and were heated at 20 K/ps at zero pressure, with the cell free to change size and shape. The first run's table has every element. Each row is a mean over 2 ps. An element's order is the projection of its 20 strongest Bragg amplitudes on those of the crystal at rest, Re Σ F(hkl) F₀(hkl)* / Σ |F₀(hkl)|². Vibration lowers it gently, and melting takes it to 0. Its move is the mean squared shift, in Å², of its atoms' mean positions since two rows before. The order counts as lost from where its mean over the atoms stays under 0.25, which sliding layers or turning groups can bring about too. The box flows from where every element's move stays over 1.5 Å².

| T (K) | Enthalpy (meV/atom) | V (Å³/atom) | Ti order | Ge order | Ba order | Mean order | Ti move | Ge move | Ba move |
| --- | --- | --- | --- | --- | --- | --- | --- | --- | --- |
| 120 | 0.0 | 18.587 | 0.99 | 0.99 | 0.99 | 0.99 | 0.00 | 0.00 | 0.00 |
| 160 | 11.0 | 18.568 | 0.99 | 0.99 | 0.99 | 0.99 | 0.00 | 0.00 | 0.00 |
| 199 | 19.6 | 18.630 | 0.99 | 0.99 | 0.99 | 0.99 | 0.00 | 0.00 | 0.00 |
| 239 | 30.5 | 18.662 | 0.99 | 0.98 | 0.99 | 0.99 | 0.00 | 0.00 | 0.00 |
| 279 | 41.1 | 18.681 | 0.99 | 0.98 | 0.99 | 0.98 | 0.00 | 0.00 | 0.00 |
| 319 | 52.2 | 18.741 | 0.98 | 0.98 | 0.99 | 0.98 | 0.00 | 0.00 | 0.00 |
| 358 | 62.0 | 18.738 | 0.98 | 0.97 | 0.98 | 0.98 | 0.00 | 0.00 | 0.00 |
| 398 | 76.3 | 18.793 | 0.98 | 0.97 | 0.98 | 0.97 | 0.00 | 0.00 | 0.00 |
| 438 | 85.0 | 18.804 | 0.98 | 0.97 | 0.99 | 0.97 | 0.00 | 0.00 | 0.00 |
| 478 | 94.2 | 18.830 | 0.97 | 0.97 | 0.98 | 0.97 | 0.00 | 0.00 | 0.00 |
| 518 | 107.9 | 18.910 | 0.97 | 0.96 | 0.98 | 0.96 | 0.00 | 0.00 | 0.00 |
| 557 | 115.0 | 18.922 | 0.97 | 0.96 | 0.97 | 0.96 | 0.00 | 0.00 | 0.00 |
| 597 | 129.7 | 18.941 | 0.97 | 0.95 | 0.96 | 0.96 | 0.00 | 0.00 | 0.00 |
| 637 | 138.0 | 19.004 | 0.96 | 0.95 | 0.96 | 0.96 | 0.00 | 0.00 | 0.00 |
| 677 | 148.1 | 19.019 | 0.96 | 0.94 | 0.96 | 0.95 | 0.00 | 0.00 | 0.01 |
| 716 | 153.8 | 19.011 | 0.96 | 0.94 | 0.96 | 0.95 | 0.00 | 0.00 | 0.01 |
| 756 | 174.4 | 19.054 | 0.96 | 0.94 | 0.96 | 0.95 | 0.00 | 0.00 | 0.01 |
| 796 | 184.8 | 19.077 | 0.95 | 0.94 | 0.96 | 0.94 | 0.00 | 0.00 | 0.01 |
| 836 | 194.8 | 19.075 | 0.95 | 0.93 | 0.95 | 0.93 | 0.00 | 0.00 | 0.01 |
| 876 | 219.0 | 19.159 | 0.95 | 0.93 | 0.96 | 0.94 | 0.00 | 0.00 | 0.02 |
| 915 | 220.0 | 19.174 | 0.94 | 0.92 | 0.96 | 0.93 | 0.00 | 0.00 | 0.01 |
| 955 | 239.2 | 19.226 | 0.94 | 0.93 | 0.95 | 0.93 | 0.00 | 0.01 | 0.02 |
| 995 | 250.6 | 19.340 | 0.94 | 0.92 | 0.96 | 0.93 | 0.00 | 0.00 | 0.01 |
| 1035 | 259.6 | 19.390 | 0.93 | 0.92 | 0.94 | 0.92 | 0.00 | 0.00 | 0.01 |
| 1074 | 254.0 | 19.312 | 0.93 | 0.91 | 0.94 | 0.92 | 0.00 | 0.00 | 0.01 |
| 1114 | 275.9 | 19.404 | 0.93 | 0.90 | 0.94 | 0.91 | 0.00 | 0.00 | 0.02 |
| 1154 | 300.7 | 19.533 | 0.93 | 0.90 | 0.93 | 0.91 | 0.00 | 0.02 | 0.08 |
| 1194 | 307.0 | 19.552 | 0.92 | 0.89 | 0.93 | 0.91 | 0.00 | 0.01 | 0.04 |
| 1234 | 317.8 | 19.571 | 0.92 | 0.90 | 0.93 | 0.91 | 0.00 | 0.02 | 0.09 |
| 1273 | 318.9 | 19.504 | 0.92 | 0.90 | 0.94 | 0.91 | 0.00 | 0.01 | 0.04 |
| 1313 | 321.0 | 19.507 | 0.91 | 0.89 | 0.93 | 0.90 | 0.00 | 0.01 | 0.04 |
| 1353 | 343.8 | 19.741 | 0.91 | 0.87 | 0.93 | 0.89 | 0.00 | 0.01 | 0.05 |
| 1393 | 375.2 | 19.804 | 0.91 | 0.86 | 0.92 | 0.88 | 0.00 | 0.01 | 0.03 |
| 1433 | 385.6 | 19.825 | 0.90 | 0.86 | 0.90 | 0.88 | 0.00 | 0.02 | 0.09 |
| 1472 | 388.3 | 19.905 | 0.90 | 0.85 | 0.90 | 0.87 | 0.01 | 0.07 | 0.29 |
| 1512 | 396.2 | 19.870 | 0.89 | 0.85 | 0.90 | 0.87 | 0.01 | 0.06 | 0.29 |
| 1552 | 428.2 | 20.091 | 0.87 | 0.81 | 0.85 | 0.83 | 0.01 | 0.11 | 0.39 |
| 1592 | 410.0 | 19.810 | 0.88 | 0.83 | 0.87 | 0.85 | 0.01 | 0.05 | 0.19 |
| 1631 | 454.2 | 19.919 | 0.86 | 0.81 | 0.86 | 0.83 | 0.01 | 0.08 | 0.12 |
| 1671 | 486.5 | 20.471 | 0.85 | 0.78 | 0.82 | 0.80 | 0.01 | 0.18 | 0.55 |
| 1711 | 507.6 | 20.584 | 0.81 | 0.73 | 0.69 | 0.75 | 0.04 | 0.80 | 0.76 |
| 1751 | 544.6 | 20.805 | 0.76 | 0.65 | 0.48 | 0.67 | 0.04 | 0.79 | 1.51 |
| 1791 | 545.4 | 20.913 | 0.76 | 0.64 | 0.46 | 0.66 | 0.15 | 0.95 | 1.54 |
| 1830 | 572.4 | 20.869 | 0.70 | 0.59 | 0.26 | 0.60 | 0.15 | 2.10 | 2.73 |
| 1870 | 672.6 | 21.492 | 0.42 | 0.34 | 0.10 | 0.34 | 0.78 | 2.95 | 4.05 |
| 1910 | 682.0 | 21.735 | 0.15 | 0.04 | -0.01 | 0.07 | 3.28 | 6.80 | 7.88 |
| 1950 | 724.0 | 22.194 | 0.03 | 0.00 | 0.08 | 0.02 | 5.53 | 10.61 | 11.53 |
| 1989 | 778.2 | 22.496 | 0.02 | 0.01 | 0.07 | 0.02 | 5.98 | 12.51 | 11.53 |
| 2029 | 791.5 | 22.767 | 0.03 | 0.00 | 0.11 | 0.02 | 7.30 | 13.21 | 9.10 |
| 2069 | 772.5 | 22.713 | 0.00 | 0.01 | 0.04 | 0.01 | 6.84 | 13.99 | 6.76 |

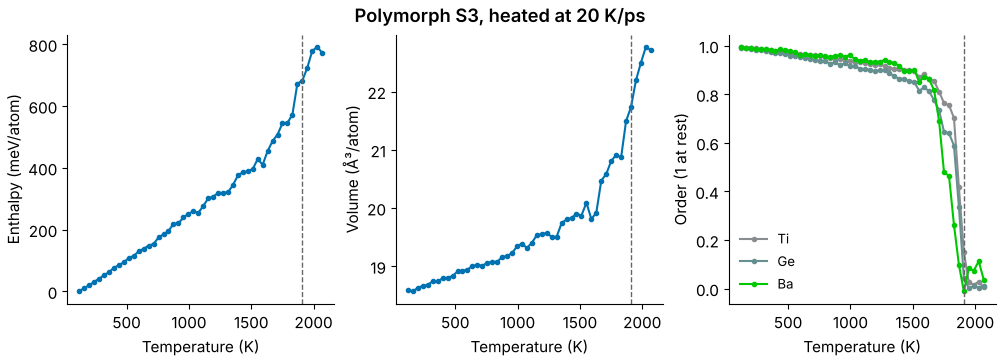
The enthalpy (from the first point), volume and each element's order as polymorph S3 is heated at 20 K/ps in the learned potential. The dashed line, at 1910 K, is where the order's mean over the atoms falls under 0.25 for good.

Heated at 20 K/ps, the crystal lost its order at about 1910 K and flowed from there. A perfect crystal with no surface superheats at this rate, so it would melt below where it flowed.

Another run, with the order's mean over the atoms, and the least move among the elements:

| T (K) | Enthalpy (meV/atom) | V (Å³/atom) | Mean order | Move |
| --- | --- | --- | --- | --- |
| 120 | 0.0 | 18.546 | 0.99 | 0.00 |
| 160 | 9.8 | 18.637 | 0.99 | 0.00 |
| 199 | 19.5 | 18.638 | 0.99 | 0.00 |
| 239 | 30.1 | 18.610 | 0.99 | 0.00 |
| 279 | 40.9 | 18.727 | 0.98 | 0.00 |
| 319 | 50.7 | 18.772 | 0.98 | 0.00 |
| 358 | 60.2 | 18.738 | 0.98 | 0.00 |
| 398 | 71.7 | 18.780 | 0.97 | 0.00 |
| 438 | 81.9 | 18.790 | 0.97 | 0.00 |
| 478 | 93.0 | 18.777 | 0.97 | 0.00 |
| 518 | 105.0 | 18.927 | 0.97 | 0.00 |
| 557 | 122.2 | 18.906 | 0.96 | 0.00 |
| 597 | 126.8 | 18.886 | 0.96 | 0.00 |
| 637 | 139.2 | 19.026 | 0.95 | 0.00 |
| 677 | 148.3 | 19.009 | 0.95 | 0.00 |
| 716 | 156.0 | 18.977 | 0.95 | 0.00 |
| 756 | 175.0 | 19.081 | 0.95 | 0.00 |
| 796 | 174.9 | 19.112 | 0.95 | 0.00 |
| 836 | 193.3 | 19.185 | 0.94 | 0.00 |
| 876 | 196.1 | 19.140 | 0.94 | 0.00 |
| 915 | 205.3 | 19.105 | 0.94 | 0.00 |
| 955 | 229.2 | 19.296 | 0.93 | 0.00 |
| 995 | 237.1 | 19.384 | 0.93 | 0.00 |
| 1035 | 250.0 | 19.369 | 0.92 | 0.00 |
| 1074 | 268.0 | 19.421 | 0.92 | 0.00 |
| 1114 | 279.5 | 19.512 | 0.92 | 0.00 |
| 1154 | 283.2 | 19.383 | 0.92 | 0.00 |
| 1194 | 295.3 | 19.499 | 0.91 | 0.00 |
| 1234 | 315.5 | 19.475 | 0.90 | 0.00 |
| 1273 | 323.5 | 19.606 | 0.90 | 0.00 |
| 1313 | 335.9 | 19.707 | 0.88 | 0.00 |
| 1353 | 346.6 | 19.752 | 0.89 | 0.00 |
| 1393 | 346.8 | 19.685 | 0.89 | 0.00 |
| 1433 | 381.1 | 19.804 | 0.86 | 0.00 |
| 1472 | 416.7 | 19.939 | 0.85 | 0.01 |
| 1512 | 417.6 | 19.955 | 0.85 | 0.00 |
| 1552 | 426.2 | 20.208 | 0.82 | 0.02 |
| 1592 | 452.0 | 20.194 | 0.81 | 0.01 |
| 1631 | 467.4 | 20.207 | 0.79 | 0.03 |
| 1671 | 486.1 | 20.550 | 0.77 | 0.02 |
| 1711 | 513.7 | 20.684 | 0.69 | 0.18 |
| 1751 | 565.3 | 21.014 | 0.62 | 0.11 |
| 1791 | 606.9 | 21.429 | 0.43 | 0.69 |
| 1830 | 650.0 | 21.698 | 0.24 | 1.08 |
| 1870 | 692.9 | 22.031 | 0.07 | 2.97 |
| 1910 | 717.8 | 22.185 | 0.04 | 5.46 |
| 1950 | 693.8 | 22.089 | 0.02 | 4.80 |
| 1989 | 726.7 | 22.112 | 0.01 | 4.21 |
| 2029 | 731.8 | 22.586 | 0.01 | 6.58 |

Another run, with the order's mean over the atoms, and the least move among the elements:

| T (K) | Enthalpy (meV/atom) | V (Å³/atom) | Mean order | Move |
| --- | --- | --- | --- | --- |
| 120 | 0.0 | 18.573 | 0.99 | 0.00 |
| 160 | 11.1 | 18.578 | 0.99 | 0.00 |
| 199 | 21.9 | 18.629 | 0.99 | 0.00 |
| 239 | 31.9 | 18.672 | 0.99 | 0.00 |
| 279 | 41.9 | 18.641 | 0.98 | 0.00 |
| 319 | 52.1 | 18.740 | 0.98 | 0.00 |
| 358 | 66.2 | 18.753 | 0.98 | 0.00 |
| 398 | 75.8 | 18.760 | 0.97 | 0.00 |
| 438 | 87.4 | 18.768 | 0.97 | 0.00 |
| 478 | 96.8 | 18.872 | 0.97 | 0.00 |
| 518 | 108.8 | 18.880 | 0.96 | 0.00 |
| 557 | 120.5 | 18.897 | 0.96 | 0.00 |
| 597 | 125.7 | 18.939 | 0.96 | 0.00 |
| 637 | 141.5 | 18.989 | 0.96 | 0.00 |
| 677 | 144.8 | 19.031 | 0.95 | 0.00 |
| 716 | 153.0 | 19.018 | 0.95 | 0.00 |
| 756 | 169.3 | 19.089 | 0.95 | 0.00 |
| 796 | 185.4 | 19.104 | 0.94 | 0.00 |
| 836 | 192.9 | 19.152 | 0.93 | 0.00 |
| 876 | 197.6 | 19.152 | 0.94 | 0.00 |
| 915 | 215.4 | 19.248 | 0.93 | 0.00 |
| 955 | 225.5 | 19.178 | 0.93 | 0.00 |
| 995 | 225.6 | 19.288 | 0.93 | 0.00 |
| 1035 | 253.7 | 19.439 | 0.92 | 0.00 |
| 1074 | 259.1 | 19.360 | 0.93 | 0.00 |
| 1114 | 275.5 | 19.345 | 0.92 | 0.00 |
| 1154 | 278.0 | 19.319 | 0.92 | 0.00 |
| 1194 | 291.5 | 19.500 | 0.90 | 0.00 |
| 1234 | 295.5 | 19.427 | 0.90 | 0.00 |
| 1273 | 318.9 | 19.556 | 0.90 | 0.00 |
| 1313 | 341.2 | 19.696 | 0.89 | 0.00 |
| 1353 | 352.7 | 19.711 | 0.89 | 0.00 |
| 1393 | 353.1 | 19.581 | 0.90 | 0.00 |
| 1433 | 385.2 | 19.811 | 0.88 | 0.00 |
| 1472 | 403.3 | 19.994 | 0.86 | 0.00 |
| 1512 | 396.7 | 20.019 | 0.87 | 0.00 |
| 1552 | 413.1 | 19.914 | 0.86 | 0.01 |
| 1592 | 432.0 | 19.871 | 0.87 | 0.01 |
| 1631 | 437.9 | 20.144 | 0.84 | 0.00 |
| 1671 | 430.9 | 19.819 | 0.85 | 0.01 |
| 1711 | 475.6 | 20.139 | 0.83 | 0.01 |
| 1751 | 507.2 | 20.264 | 0.79 | 0.01 |
| 1791 | 540.7 | 20.497 | 0.77 | 0.02 |
| 1830 | 564.2 | 20.934 | 0.68 | 0.18 |
| 1870 | 619.1 | 21.168 | 0.43 | 0.49 |
| 1910 | 690.8 | 21.803 | 0.15 | 2.30 |
| 1950 | 713.9 | 22.133 | 0.06 | 3.78 |
| 1989 | 722.7 | 22.304 | 0.03 | 5.81 |
| 2029 | 760.6 | 22.592 | 0.01 | 8.14 |
| 2069 | 768.0 | 22.759 | 0.01 | 7.03 |

Read in the same way, the runs give:

| Run | Order lost (K) | Flows (K) |
| --- | --- | --- |
| 1 | 1910 | 1910 |
| 2 | 1830 | 1870 |
| 3 | 1910 | 1910 |

Over 3 independent heating runs the order was lost at 1883 ± 27 K. That error is the runs' scatter, and leaves out the potential's own. It is the standard error of the mean, or half the step between rows if that is larger.

### The crystal beside its own melt

A second copy of the box was melted, and cooled to 1350 K. That melt and the crystal were each followed there for 8 ps at zero pressure. The enthalpy is from the crystal at rest. Errors are from five blocks, and are doubled, since blocks so short are correlated.

|  | Enthalpy (meV/atom) | V (Å³/atom) |
| --- | --- | --- |
| Crystal | 386.4 ± 5.7 | 19.699 ± 0.061 |
| Melt | 535.5 ± 10.9 | 21.307 ± 0.124 |

So the heat of melting at that temperature is 535.5 − 386.4 = 149 ± 12 meV per atom, and the volume changes by 21.307/19.699 − 1 = 8%. A melt that is thick at that temperature may not have had time to settle, which those errors leave out.

A surface takes away the barrier to melting, so such a melt was stacked on a slab of the crystal 36.0 Å thick, cut across the c axis where that leaves the least dipole. That gave 624 atoms, 56.5 Å long, with two interfaces of 228 Å². Copies settled for 4 ps at each temperature and then ran for 40 ps at zero pressure. Melting takes up heat and freezing gives it out, so the enthalpy shows which side grows. The table has it in meV per atom, from the mean of each run's first three values.

| Time (ps) | 1070 K | 1200 K | 1340 K | 1470 K | 1600 K | 1740 K |
| --- | --- | --- | --- | --- | --- | --- |
| 1 | -1.7 | 5.0 | -1.0 | 6.5 | -1.9 | -1.1 |
| 3 | 3.8 | -3.2 | -4.1 | -6.0 | 5.0 | -8.3 |
| 5 | -2.0 | -1.8 | 5.1 | -0.5 | -3.1 | 9.3 |
| 7 | 3.7 | -5.8 | -4.3 | -6.6 | 7.1 | 18.6 |
| 9 | -15.9 | -9.6 | 11.0 | -16.3 | 4.3 | 22.4 |
| 11 | -9.7 | -7.7 | -10.0 | -11.6 | 24.2 | 16.3 |
| 13 | -11.0 | -3.1 | -13.1 | -8.6 | 0.8 | 19.0 |
| 15 | -8.3 | -7.2 | -6.9 | -13.4 | 12.3 | 16.2 |
| 17 | -16.9 | -12.6 | -4.5 | -13.3 | 22.4 | 33.3 |
| 19 | -13.6 | -12.1 | -5.9 | 5.4 | 24.8 | 41.1 |
| 21 | -9.1 | -1.1 | -6.1 | -10.2 | 29.0 | 61.7 |
| 23 | -15.5 | -6.0 | -0.3 | -2.6 | 19.4 | 51.0 |
| 25 | -6.9 | -0.7 | -4.3 | 9.8 | 21.2 | 43.0 |
| 27 | -12.8 | -9.4 | 7.9 | 8.1 | 33.7 | 50.3 |
| 29 | -15.3 | -7.8 | 0.7 | 5.1 | 42.1 | 72.4 |
| 31 | -19.3 | -2.4 | -15.5 | 2.7 | 37.0 | 55.9 |
| 33 | -17.0 | -9.1 | -12.2 | 9.4 | 50.9 | 48.7 |
| 35 | -13.4 | -7.7 | -11.4 | -5.6 | 41.1 | 53.5 |
| 37 | -8.5 | -0.9 | 4.5 | -8.5 | 31.4 | 47.5 |
| 39 | -5.5 | -10.7 | -3.8 | -4.6 | 35.8 | 53.6 |

The mean of the last three values, over the heat of melting of 149 meV per atom, is the run's rise, which is about the share of the box that melted between those times. It misses what melted sooner, so it can be small in a hot run whose slab has gone. Its error is from the scatter between successive values, taken 1.6 times since they are correlated. The table also gives the share of each element's atoms in the slab that ended within 1.5 Å of where they began, and the share of the melt's atoms within 0.7 Å of the crystal's lattice, carried on beyond its faces, at the start and at the end. A run melts if its rise is over 6% and over twice its error. If instead no element kept 30% of its places, its slab counts as gone, by melting while it settled, provided that a colder run melted. Otherwise it has only left its places, as sliding would do too. It grows if half the melt ends on the lattice, or if the enthalpy fell by 6% and the share on the lattice rose by 10 points, since a cold melt also gives out heat by relaxing.

| T (K) | Rise (%) | Ti kept (%) | Ge kept (%) | Ba kept (%) | Melt on the lattice (%) | Verdict |
| --- | --- | --- | --- | --- | --- | --- |
| 1070 | -6 ± 4 | 100 | 93 | 100 | 12 to 19 | steady |
| 1200 | -4 ± 4 | 88 | 71 | 66 | 4 to 12 | steady |
| 1340 | -2 ± 6 | 88 | 70 | 59 | 8 to 7 | steady |
| 1470 | -4 ± 5 | 73 | 51 | 12 | 2 to 3 | steady |
| 1600 | 24 ± 7 | 46 | 27 | 6 | 8 to 3 | melts |
| 1740 | 35 ± 7 | 2 | 1 | 0 | 7 to 2 | melts |

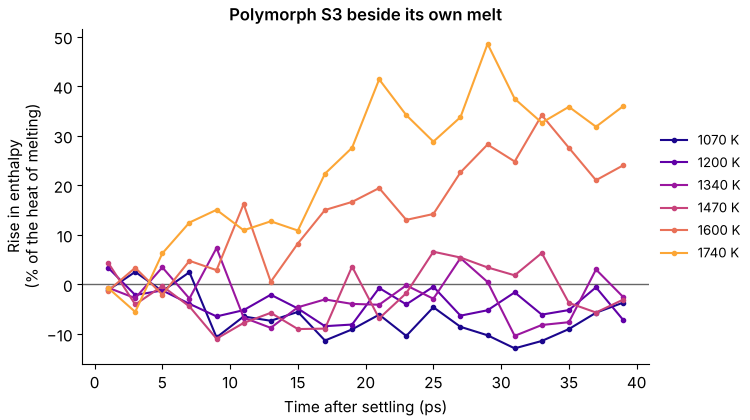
The enthalpy of a box of polymorph S3 and its melt against time, at 6 temperatures, from each run's start and as a share of the heat of melting. A rising line is melting, and a falling one is growth or a relaxing melt. A level line is a slab that neither melts nor grows, or one that has already gone.

Beside its own melt it melted from 1600 K, and at 1470 K did not clearly melt in 40 ps. It was never seen to grow, so the melting point may be well below 1600 K, and below runs in which the slab stood. A complex crystal grows far more slowly than it melts, and a slab this thin can melt a little below the bulk. This is melting to a liquid of the same composition, and a real sample may first split into other compounds, which takes longer than any of these runs.

### Runs at fixed temperatures

Independent runs began from the crystal at rest. Each settled for 10 ps and was measured for 20 ps at zero pressure, and then ran for 20 ps in its mean cell with a weak thermostat, so that the vibrations are undisturbed. The temperatures were chosen from the runs above. The enthalpy is measured from the crystal at rest, and errors are from five blocks.

| T set (K) | T found (K) | Enthalpy (meV/atom) | V (Å³/atom) | a (Å) | b (Å) | c (Å) | α (°) | β (°) | γ (°) |
| --- | --- | --- | --- | --- | --- | --- | --- | --- | --- |
| 300 | 300 | 78.8 ± 0.4 | 18.724 ± 0.009 | 3.717 ± 0.003 | 7.385 ± 0.003 | 18.207 ± 0.011 | 101.66 ± 0.06 | 95.83 ± 0.11 | 89.99 ± 0.04 |
| 600 | 591 | 156.9 ± 1.7 | 18.909 ± 0.008 | 3.733 ± 0.002 | 7.401 ± 0.007 | 18.275 ± 0.016 | 101.68 ± 0.05 | 95.88 ± 0.09 | 90.05 ± 0.05 |
| 900 | 925 | 252.0 ± 3.3 | 19.259 ± 0.030 | 3.750 ± 0.006 | 7.468 ± 0.003 | 18.351 ± 0.021 | 101.53 ± 0.03 | 95.89 ± 0.13 | 90.00 ± 0.09 |
| 1175 | 1175 | 327.9 ± 3.9 | 19.545 ± 0.030 | 3.774 ± 0.010 | 7.496 ± 0.011 | 18.453 ± 0.034 | 101.80 ± 0.13 | 95.84 ± 0.09 | 90.10 ± 0.07 |
| 1475 | 1467 | 418.8 ± 7.6 | 19.843 ± 0.034 | 3.778 ± 0.004 | 7.565 ± 0.013 | 18.540 ± 0.020 | 101.70 ± 0.15 | 95.81 ± 0.19 | 89.96 ± 0.09 |

A run that is still changing shows a drift. These are successive tenths of each measured stretch, as the enthalpy in meV per atom and V in Å³ per atom.

| Tenth | 300 K | 600 K | 900 K | 1175 K | 1475 K |
| --- | --- | --- | --- | --- | --- |
| 1 | 79.5, 18.740 | 152.4, 18.853 | 238.7, 19.247 | 332.9, 19.542 | 415.3, 19.876 |
| 2 | 76.5, 18.776 | 154.6, 18.910 | 255.4, 19.260 | 343.5, 19.642 | 425.3, 19.949 |
| 3 | 77.6, 18.734 | 152.2, 18.930 | 253.2, 19.220 | 325.0, 19.463 | 428.1, 19.746 |
| 4 | 78.1, 18.721 | 154.4, 18.910 | 240.2, 19.206 | 328.7, 19.499 | 424.8, 19.921 |
| 5 | 79.9, 18.734 | 159.4, 18.894 | 258.4, 19.442 | 326.3, 19.582 | 429.0, 19.887 |
| 6 | 80.5, 18.685 | 164.5, 18.969 | 250.2, 19.262 | 335.0, 19.680 | 440.4, 19.967 |
| 7 | 76.7, 18.696 | 160.3, 18.921 | 265.6, 19.280 | 336.1, 19.544 | 433.9, 19.874 |
| 8 | 82.2, 18.717 | 159.3, 18.894 | 262.7, 19.309 | 322.6, 19.539 | 410.9, 19.724 |
| 9 | 79.7, 18.741 | 159.6, 18.894 | 246.9, 19.182 | 320.6, 19.458 | 389.2, 19.810 |
| 10 | 77.6, 18.699 | 152.5, 18.918 | 249.2, 19.183 | 308.1, 19.499 | 391.0, 19.678 |

Straight lines were put through the runs at 300, 600, 900, 1175 and 1475 K. They take the two coldest runs, and further ones for as long as the framework stands, no element diffuses and the relaxed frame stays within 3 meV per atom of the coldest's (below). A line's slope is Σ (T − T̄) y / Σ (T − T̄)², where T is the temperature found and Σ (T − T̄)² = 852867 K². With y = ln V, the volume's expansion is 43.541/852867 = 51 ± 2 × 10⁻⁶/K. The same for a, b and c gives 15 ± 2, 21 ± 2 and 16 ± 1 × 10⁻⁶/K. With y the enthalpy in meV, the heat capacity is 248499/852867 = 0.2914 meV/K per atom, or 3.38 ± 0.06 k. The errors are from the blocks' errors, or from the points' scatter about the line where that is larger. These are means over that range with classical nuclei, and a classical harmonic crystal has exactly 3 k.

### Whether it survives

The last frame of each run was relaxed at 0 K, cell and all. A crystal that only vibrated returns to its starting energy, one that gathered defects ends above it, and an end below it is a lower structure or distortion that this box can hold. The framework counts as standing if the order's mean over the atoms is over 0.2 and some element's is over 0.3.

| T (K) | Ti order | Ge order | Ba order | Mean order | Relaxed energy (meV/atom) | Relaxed V (Å³/atom) | Atoms off their sites |
| --- | --- | --- | --- | --- | --- | --- | --- |
| 300 | 0.98 | 0.98 | 0.99 | 0.98 | 0.0 | 18.498 | 0 |
| 600 | 0.97 | 0.95 | 0.97 | 0.96 | 0.0 | 18.499 | 0 |
| 900 | 0.95 | 0.94 | 0.96 | 0.94 | 0.0 | 18.499 | 0 |
| 1175 | 0.93 | 0.90 | 0.95 | 0.91 | 0.0 | 18.499 | 16 Ge, 16 Ba |
| 1475 | 0.88 | 0.85 | 0.91 | 0.87 | 0.0 | 18.499 | 0 |

The framework stood for 50 ps at 300, 600, 900, 1175 and 1475 K. Relaxed at 0 K, the last frame from 300, 600, 900 and 1475 K returned to the starting structure. That from 1175 K ended level with the starting structure, with 32 atoms more than 0.7 Å from any starting site of their element. Most Ba atoms were at some time over 1 Å from their first site at 1175 and 1475 K, though no D was resolved. Wide swings, groups that turn or tilt, and a few hops can each do that. No element's own diffusion was resolved while the framework stood.

### Thermal motion

The atoms' paths were followed over the last 40 ps of each run.

The mean squared displacement of Ti, in Å²:

| Time (ps) | 300 K | 600 K | 900 K | 1175 K | 1475 K |
| --- | --- | --- | --- | --- | --- |
| 0.05 | 0.027 | 0.055 | 0.088 | 0.113 | 0.148 |
| 0.10 | 0.038 | 0.079 | 0.136 | 0.186 | 0.262 |
| 0.15 | 0.032 | 0.067 | 0.117 | 0.166 | 0.252 |
| 0.26 | 0.031 | 0.067 | 0.120 | 0.176 | 0.270 |
| 0.46 | 0.031 | 0.062 | 0.110 | 0.154 | 0.231 |
| 0.77 | 0.029 | 0.060 | 0.107 | 0.152 | 0.227 |
| 1.33 | 0.030 | 0.062 | 0.108 | 0.156 | 0.235 |
| 2.29 | 0.030 | 0.063 | 0.111 | 0.156 | 0.231 |
| 3.98 | 0.030 | 0.064 | 0.110 | 0.158 | 0.233 |
| 6.02 | 0.030 | 0.063 | 0.108 | 0.158 | 0.234 |
| 8.01 | 0.030 | 0.062 | 0.108 | 0.161 | 0.233 |
| 10.00 | 0.030 | 0.065 | 0.112 | 0.159 | 0.235 |
| 11.98 | 0.030 | 0.060 | 0.108 | 0.153 | 0.234 |
| 13.97 | 0.031 | 0.063 | 0.112 | 0.162 | 0.228 |
| 16.01 | 0.031 | 0.060 | 0.111 | 0.160 | 0.231 |

The mean squared displacement of Ge, in Å²:

| Time (ps) | 300 K | 600 K | 900 K | 1175 K | 1475 K |
| --- | --- | --- | --- | --- | --- |
| 0.05 | 0.021 | 0.043 | 0.066 | 0.085 | 0.110 |
| 0.10 | 0.048 | 0.096 | 0.154 | 0.204 | 0.273 |
| 0.15 | 0.054 | 0.111 | 0.182 | 0.252 | 0.350 |
| 0.26 | 0.044 | 0.097 | 0.165 | 0.243 | 0.359 |
| 0.46 | 0.039 | 0.082 | 0.146 | 0.218 | 0.322 |
| 0.77 | 0.037 | 0.080 | 0.142 | 0.220 | 0.319 |
| 1.33 | 0.039 | 0.084 | 0.146 | 0.231 | 0.327 |
| 2.29 | 0.040 | 0.087 | 0.148 | 0.237 | 0.327 |
| 3.98 | 0.041 | 0.087 | 0.149 | 0.251 | 0.338 |
| 6.02 | 0.039 | 0.084 | 0.144 | 0.264 | 0.342 |
| 8.01 | 0.041 | 0.086 | 0.147 | 0.282 | 0.345 |
| 10.00 | 0.039 | 0.091 | 0.147 | 0.288 | 0.356 |
| 11.98 | 0.040 | 0.083 | 0.143 | 0.284 | 0.360 |
| 13.97 | 0.039 | 0.088 | 0.152 | 0.275 | 0.374 |
| 16.01 | 0.041 | 0.086 | 0.150 | 0.272 | 0.380 |

The mean squared displacement of Ba, in Å²:

| Time (ps) | 300 K | 600 K | 900 K | 1175 K | 1475 K |
| --- | --- | --- | --- | --- | --- |
| 0.05 | 0.014 | 0.027 | 0.040 | 0.054 | 0.066 |
| 0.10 | 0.046 | 0.089 | 0.133 | 0.181 | 0.221 |
| 0.15 | 0.078 | 0.152 | 0.227 | 0.314 | 0.386 |
| 0.26 | 0.101 | 0.206 | 0.313 | 0.459 | 0.573 |
| 0.46 | 0.074 | 0.164 | 0.282 | 0.483 | 0.627 |
| 0.77 | 0.057 | 0.133 | 0.230 | 0.415 | 0.542 |
| 1.33 | 0.060 | 0.147 | 0.250 | 0.481 | 0.577 |
| 2.29 | 0.070 | 0.157 | 0.250 | 0.518 | 0.596 |
| 3.98 | 0.072 | 0.147 | 0.257 | 0.615 | 0.624 |
| 6.02 | 0.069 | 0.149 | 0.247 | 0.717 | 0.669 |
| 8.01 | 0.072 | 0.155 | 0.256 | 0.811 | 0.699 |
| 10.00 | 0.061 | 0.147 | 0.250 | 0.835 | 0.766 |
| 11.98 | 0.069 | 0.155 | 0.240 | 0.791 | 0.731 |
| 13.97 | 0.067 | 0.156 | 0.252 | 0.684 | 0.917 |
| 16.01 | 0.071 | 0.142 | 0.250 | 0.697 | 0.940 |

U is the variance of an atom's position along one direction, for the atoms that kept to one site, with their mean position over each picosecond within 1 Å of it, and B = 8π²U is the thermal factor that diffraction would measure. Their errors are from the scatter among copies of one site, and from how far the run was off its temperature, and are doubled, since the copies don't move independently. The counts and the furthest move compare an atom's mean position in the last picosecond with that in the first, so they leave out vibration and fast turning. D is a sixth of the slope of the mean squared displacement, between a tenth and four tenths of the run. It is resolved if it's over three times its error, from resampling the atoms, and ten atoms went beyond 2 Å, or if it's over twice its error and five went beyond 6 Å. The element then diffuses if two went beyond 6 Å, and otherwise D is an upper limit. Short of that, it changes place if any atom went beyond 2 Å, and strays if over a quarter of its atoms didn't keep to one site. Otherwise it vibrates, off its site if half its atoms ended over 0.5 Å from any.

| T (K) | Element | Atoms | Kept one site | Median from a site (Å) | U (Å²) | B (Å²) | Over 2 Å | Over 6 Å | Furthest (Å) | D (cm²/s) | Verdict |
| --- | --- | --- | --- | --- | --- | --- | --- | --- | --- | --- | --- |
| 300 | Ti | 64 | 64 | 0.01 | 0.0050 ± 0.0001 | 0.40 ± 0.01 | 0 | 0 | 0.0 | not resolved | vibrates |
| 300 | Ge | 128 | 128 | 0.01 | 0.0066 ± 0.0001 | 0.52 ± 0.01 | 0 | 0 | 0.1 | not resolved | vibrates |
| 300 | Ba | 16 | 16 | 0.02 | 0.0113 ± 0.0005 | 0.89 ± 0.04 | 0 | 0 | 0.1 | not resolved | vibrates |
| 600 | Ti | 64 | 64 | 0.02 | 0.0105 ± 0.0003 | 0.83 ± 0.03 | 0 | 0 | 0.1 | not resolved | vibrates |
| 600 | Ge | 128 | 128 | 0.02 | 0.0142 ± 0.0005 | 1.12 ± 0.04 | 0 | 0 | 0.1 | not resolved | vibrates |
| 600 | Ba | 16 | 16 | 0.04 | 0.0247 ± 0.0012 | 1.95 ± 0.10 | 0 | 0 | 0.2 | not resolved | vibrates |
| 900 | Ti | 64 | 64 | 0.03 | 0.0183 ± 0.0010 | 1.44 ± 0.08 | 0 | 0 | 0.1 | not resolved | vibrates |
| 900 | Ge | 128 | 128 | 0.04 | 0.0243 ± 0.0014 | 1.92 ± 0.11 | 0 | 0 | 0.3 | not resolved | vibrates |
| 900 | Ba | 16 | 16 | 0.09 | 0.0414 ± 0.0031 | 3.27 ± 0.25 | 0 | 0 | 0.4 | not resolved | vibrates |
| 1175 | Ti | 64 | 64 | 0.09 | 0.0262 ± 0.0002 | 2.07 ± 0.02 | 0 | 0 | 0.2 | not resolved | vibrates |
| 1175 | Ge | 128 | 113 | 0.07 | 0.0361 ± 0.0004 | 2.85 ± 0.03 | 0 | 0 | 2.0 | not resolved | vibrates |
| 1175 | Ba | 16 | 0 | 0.95 | none | none | 0 | 0 | 1.3 | not resolved | strays |
| 1475 | Ti | 64 | 64 | 0.06 | 0.0389 ± 0.0006 | 3.08 ± 0.04 | 0 | 0 | 0.3 | not resolved | vibrates |
| 1475 | Ge | 128 | 110 | 0.08 | 0.0500 ± 0.0008 | 3.95 ± 0.06 | 0 | 0 | 1.1 | not resolved | vibrates |
| 1475 | Ba | 16 | 0 | 0.26 | none | none | 0 | 0 | 1.2 | not resolved | strays |

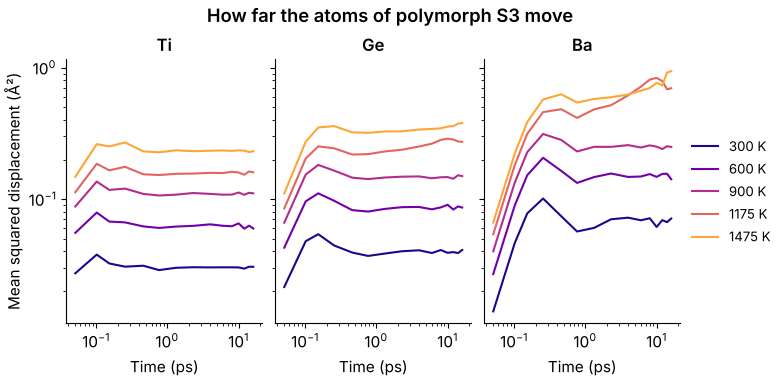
Each element's mean squared displacement against time in polymorph S3, with no defects put in. A level line is bounded motion, such as vibration or a group's turning, and one that keeps rising is hopping, diffusion or the sliding of layers or chains.

### Radial distributions

g(r) is the density of one element's atoms at a distance r from another's, over their mean density. It was gathered in the mean cell in steps of 0.05 Å, and is printed in steps of 0.1 Å from the first that isn't empty.

At 300 K:

| r (Å) | Ti–Ti | Ti–Ge | Ti–Ba | Ge–Ge | Ge–Ba | Ba–Ba |
| --- | --- | --- | --- | --- | --- | --- |
| 2.35 | 0 | 0.01 | 0 | 0.32 | 0 | 0 |
| 2.45 | 0 | 0.34 | 0 | 1.94 | 0 | 0 |
| 2.55 | 0 | 2.94 | 0 | 3.76 | 0 | 0 |
| 2.65 | 0 | 8.25 | 0 | 2.76 | 0 | 0 |
| 2.75 | 0 | 8.11 | 0 | 0.66 | 0 | 0 |
| 2.85 | 0 | 4.08 | 0 | 0.11 | 0 | 0 |
| 2.95 | 0.01 | 1.78 | 0 | 0.05 | 0.07 | 0 |
| 3.05 | 0.17 | 0.86 | 0 | 0.20 | 0.68 | 0 |
| 3.15 | 1.00 | 0.36 | 0 | 0.81 | 1.91 | 0 |
| 3.25 | 2.68 | 0.20 | 0 | 1.48 | 3.06 | 0 |
| 3.35 | 3.76 | 0.14 | 0 | 1.41 | 3.51 | 0.09 |
| 3.45 | 3.50 | 0.08 | 0 | 0.80 | 3.89 | 0.95 |
| 3.55 | 3.37 | 0.03 | 0 | 0.96 | 3.28 | 4.69 |
| 3.65 | 5.12 | 0 | 0 | 2.08 | 2.20 | 11.02 |
| 3.75 | 5.01 | 0 | 0 | 2.31 | 1.13 | 16.51 |
| 3.85 | 1.97 | 0 | 0.09 | 1.25 | 0.55 | 13.77 |
| 3.95 | 0.28 | 0 | 0.39 | 0.70 | 0.16 | 6.33 |
| 4.05 | 0.03 | 0 | 0.82 | 0.65 | 0.04 | 1.09 |
| 4.15 | 0 | 0.02 | 1.12 | 0.63 | 0.02 | 0.20 |
| 4.25 | 0 | 0.13 | 1.09 | 0.50 | 0.03 | 0 |
| 4.35 | 0 | 0.48 | 0.90 | 0.63 | 0.13 | 0 |
| 4.45 | 0 | 1.35 | 0.59 | 0.98 | 0.28 | 0 |
| 4.55 | 0 | 2.82 | 0.27 | 0.99 | 0.42 | 0 |
| 4.65 | 0.10 | 3.65 | 0.13 | 0.61 | 0.50 | 0 |
| 4.75 | 0.79 | 2.58 | 0.10 | 0.53 | 0.45 | 0 |
| 4.85 | 2.23 | 1.27 | 0.22 | 1.22 | 0.27 | 0 |
| 4.95 | 2.37 | 0.51 | 0.41 | 2.00 | 0.17 | 0.10 |
| 5.05 | 2.23 | 0.23 | 0.53 | 1.91 | 0.19 | 0.81 |
| 5.15 | 2.80 | 0.07 | 0.56 | 1.78 | 0.49 | 3.80 |
| 5.25 | 3.61 | 0.03 | 0.62 | 1.74 | 0.89 | 6.86 |
| 5.35 | 2.06 | 0.10 | 0.87 | 1.00 | 1.08 | 8.08 |
| 5.45 | 0.48 | 0.25 | 1.15 | 0.50 | 0.86 | 5.23 |
| 5.55 | 0.05 | 0.43 | 1.35 | 0.43 | 0.67 | 2.06 |
| 5.65 | 0 | 0.67 | 1.31 | 0.61 | 0.92 | 0.36 |
| 5.75 | 0 | 1.69 | 1.20 | 1.14 | 1.30 | 0 |
| 5.85 | 0.01 | 3.42 | 0.97 | 1.44 | 1.53 | 0.01 |
| 5.95 | 0.11 | 3.70 | 0.74 | 1.08 | 1.21 | 0 |

At 600 K:

| r (Å) | Ti–Ti | Ti–Ge | Ti–Ba | Ge–Ge | Ge–Ba | Ba–Ba |
| --- | --- | --- | --- | --- | --- | --- |
| 2.25 | 0 | 0 | 0 | 0.03 | 0 | 0 |
| 2.35 | 0 | 0.08 | 0 | 0.61 | 0 | 0 |
| 2.45 | 0 | 0.82 | 0 | 1.92 | 0 | 0 |
| 2.55 | 0 | 3.54 | 0 | 2.98 | 0 | 0 |
| 2.65 | 0 | 6.87 | 0 | 2.51 | 0 | 0 |
| 2.75 | 0 | 6.95 | 0 | 1.12 | 0 | 0 |
| 2.85 | 0.01 | 4.49 | 0 | 0.30 | 0.02 | 0 |
| 2.95 | 0.11 | 2.30 | 0 | 0.20 | 0.26 | 0 |
| 3.05 | 0.40 | 1.12 | 0 | 0.41 | 0.82 | 0 |
| 3.15 | 1.31 | 0.54 | 0 | 0.80 | 1.99 | 0 |
| 3.25 | 2.40 | 0.26 | 0 | 1.18 | 3.02 | 0.19 |
| 3.35 | 3.38 | 0.14 | 0 | 1.17 | 3.40 | 0.70 |
| 3.45 | 3.43 | 0.09 | 0 | 1.05 | 3.37 | 2.26 |
| 3.55 | 3.73 | 0.04 | 0 | 1.24 | 2.76 | 5.88 |
| 3.65 | 4.38 | 0.02 | 0.01 | 1.75 | 2.04 | 9.76 |
| 3.75 | 4.07 | 0.01 | 0.09 | 1.85 | 1.39 | 12.03 |
| 3.85 | 2.47 | 0 | 0.26 | 1.41 | 0.70 | 11.48 |
| 3.95 | 1.00 | 0 | 0.48 | 0.93 | 0.44 | 7.15 |
| 4.05 | 0.28 | 0.02 | 0.67 | 0.72 | 0.21 | 3.50 |
| 4.15 | 0.06 | 0.07 | 0.82 | 0.64 | 0.15 | 1.45 |
| 4.25 | 0 | 0.24 | 0.81 | 0.60 | 0.15 | 0.33 |
| 4.35 | 0 | 0.61 | 0.74 | 0.71 | 0.22 | 0.11 |
| 4.45 | 0 | 1.39 | 0.64 | 0.81 | 0.25 | 0 |
| 4.55 | 0.04 | 2.43 | 0.48 | 0.85 | 0.34 | 0 |
| 4.65 | 0.19 | 2.93 | 0.31 | 0.74 | 0.34 | 0 |
| 4.75 | 0.87 | 2.52 | 0.33 | 0.83 | 0.36 | 0.04 |
| 4.85 | 1.77 | 1.60 | 0.36 | 1.19 | 0.30 | 0.15 |
| 4.95 | 2.29 | 0.78 | 0.40 | 1.59 | 0.28 | 0.67 |
| 5.05 | 2.50 | 0.34 | 0.40 | 1.80 | 0.33 | 2.11 |
| 5.15 | 2.75 | 0.17 | 0.48 | 1.83 | 0.49 | 3.76 |
| 5.25 | 2.86 | 0.09 | 0.58 | 1.63 | 0.71 | 5.18 |
| 5.35 | 2.12 | 0.14 | 0.85 | 1.14 | 0.89 | 5.39 |
| 5.45 | 0.99 | 0.27 | 1.08 | 0.73 | 0.94 | 4.68 |
| 5.55 | 0.31 | 0.46 | 1.23 | 0.55 | 0.88 | 3.26 |
| 5.65 | 0.08 | 0.90 | 1.25 | 0.69 | 1.01 | 1.54 |
| 5.75 | 0.03 | 1.73 | 1.15 | 1.02 | 1.16 | 0.51 |
| 5.85 | 0.05 | 2.68 | 0.93 | 1.20 | 1.22 | 0.12 |
| 5.95 | 0.26 | 3.02 | 1.01 | 1.15 | 1.25 | 0.06 |

At 900 K:

| r (Å) | Ti–Ti | Ti–Ge | Ti–Ba | Ge–Ge | Ge–Ba | Ba–Ba |
| --- | --- | --- | --- | --- | --- | --- |
| 2.15 | 0 | 0 | 0 | 0.01 | 0 | 0 |
| 2.25 | 0 | 0.01 | 0 | 0.08 | 0 | 0 |
| 2.35 | 0 | 0.17 | 0 | 0.70 | 0 | 0 |
| 2.45 | 0 | 1.14 | 0 | 1.93 | 0 | 0 |
| 2.55 | 0 | 3.60 | 0 | 2.50 | 0 | 0 |
| 2.65 | 0 | 5.90 | 0 | 2.20 | 0 | 0 |
| 2.75 | 0 | 6.26 | 0 | 1.29 | 0 | 0 |
| 2.85 | 0.06 | 4.58 | 0 | 0.67 | 0.08 | 0 |
| 2.95 | 0.21 | 2.73 | 0 | 0.41 | 0.36 | 0 |
| 3.05 | 0.64 | 1.50 | 0 | 0.47 | 1.02 | 0 |
| 3.15 | 1.36 | 0.75 | 0 | 0.72 | 1.78 | 0.05 |
| 3.25 | 2.29 | 0.36 | 0 | 1.05 | 2.60 | 0.34 |
| 3.35 | 2.78 | 0.22 | 0 | 1.13 | 3.12 | 1.49 |
| 3.45 | 3.33 | 0.12 | 0 | 1.14 | 3.11 | 2.34 |
| 3.55 | 3.73 | 0.06 | 0.05 | 1.26 | 2.67 | 4.79 |
| 3.65 | 4.00 | 0.03 | 0.03 | 1.49 | 2.13 | 8.64 |
| 3.75 | 3.57 | 0.02 | 0.18 | 1.61 | 1.46 | 11.34 |
| 3.85 | 2.62 | 0.01 | 0.21 | 1.49 | 1.02 | 9.75 |
| 3.95 | 1.54 | 0.02 | 0.44 | 1.11 | 0.58 | 7.40 |
| 4.05 | 0.75 | 0.04 | 0.61 | 0.85 | 0.38 | 4.96 |
| 4.15 | 0.23 | 0.12 | 0.82 | 0.74 | 0.24 | 2.01 |
| 4.25 | 0.10 | 0.29 | 0.71 | 0.68 | 0.23 | 1.10 |
| 4.35 | 0.02 | 0.68 | 0.71 | 0.68 | 0.24 | 0.70 |
| 4.45 | 0.01 | 1.28 | 0.63 | 0.76 | 0.29 | 0.21 |
| 4.55 | 0.06 | 2.00 | 0.49 | 0.76 | 0.29 | 0 |
| 4.65 | 0.34 | 2.53 | 0.38 | 0.81 | 0.31 | 0.07 |
| 4.75 | 0.81 | 2.34 | 0.36 | 0.88 | 0.30 | 0.18 |
| 4.85 | 1.47 | 1.80 | 0.35 | 1.14 | 0.28 | 0.43 |
| 4.95 | 2.04 | 1.11 | 0.37 | 1.44 | 0.32 | 1.09 |
| 5.05 | 2.45 | 0.59 | 0.43 | 1.66 | 0.40 | 1.65 |
| 5.15 | 2.69 | 0.30 | 0.50 | 1.71 | 0.50 | 3.03 |
| 5.25 | 2.48 | 0.17 | 0.61 | 1.58 | 0.67 | 3.91 |
| 5.35 | 2.06 | 0.17 | 0.81 | 1.28 | 0.78 | 4.88 |
| 5.45 | 1.35 | 0.29 | 0.93 | 0.94 | 0.85 | 4.33 |
| 5.55 | 0.71 | 0.51 | 1.10 | 0.75 | 0.94 | 3.57 |
| 5.65 | 0.32 | 0.94 | 1.26 | 0.72 | 0.95 | 2.21 |
| 5.75 | 0.11 | 1.54 | 1.17 | 0.85 | 1.08 | 1.25 |
| 5.85 | 0.13 | 2.18 | 1.08 | 1.08 | 1.21 | 0.73 |
| 5.95 | 0.35 | 2.54 | 0.96 | 1.10 | 1.17 | 0.20 |

At 1175 K:

| r (Å) | Ti–Ti | Ti–Ge | Ti–Ba | Ge–Ge | Ge–Ba | Ba–Ba |
| --- | --- | --- | --- | --- | --- | --- |
| 2.15 | 0 | 0 | 0 | 0.01 | 0 | 0 |
| 2.25 | 0 | 0.01 | 0 | 0.17 | 0 | 0 |
| 2.35 | 0 | 0.26 | 0 | 0.72 | 0 | 0 |
| 2.45 | 0 | 1.51 | 0 | 1.70 | 0 | 0 |
| 2.55 | 0 | 3.65 | 0 | 2.28 | 0 | 0 |
| 2.65 | 0.02 | 5.36 | 0 | 2.11 | 0 | 0 |
| 2.75 | 0.03 | 5.50 | 0 | 1.41 | 0.02 | 0 |
| 2.85 | 0.14 | 4.38 | 0 | 0.85 | 0.17 | 0 |
| 2.95 | 0.34 | 3.02 | 0 | 0.58 | 0.48 | 0 |
| 3.05 | 0.78 | 1.73 | 0 | 0.58 | 1.06 | 0 |
| 3.15 | 1.33 | 1.02 | 0 | 0.75 | 2.03 | 0.16 |
| 3.25 | 2.15 | 0.56 | 0 | 0.95 | 2.40 | 0.49 |
| 3.35 | 2.80 | 0.29 | 0 | 1.01 | 2.67 | 1.51 |
| 3.45 | 3.13 | 0.14 | 0 | 1.15 | 2.90 | 3.63 |
| 3.55 | 3.47 | 0.08 | 0.02 | 1.25 | 2.26 | 5.34 |
| 3.65 | 3.65 | 0.05 | 0.09 | 1.42 | 1.99 | 7.35 |
| 3.75 | 3.22 | 0.03 | 0.20 | 1.50 | 1.49 | 8.95 |
| 3.85 | 2.60 | 0.02 | 0.28 | 1.46 | 1.10 | 8.36 |
| 3.95 | 1.88 | 0.03 | 0.37 | 1.23 | 0.86 | 7.55 |
| 4.05 | 1.04 | 0.07 | 0.54 | 0.91 | 0.60 | 4.97 |
| 4.15 | 0.53 | 0.15 | 0.67 | 0.77 | 0.45 | 3.84 |
| 4.25 | 0.19 | 0.36 | 0.63 | 0.74 | 0.32 | 1.80 |
| 4.35 | 0.08 | 0.68 | 0.64 | 0.73 | 0.31 | 0.74 |
| 4.45 | 0.06 | 1.19 | 0.66 | 0.71 | 0.32 | 0.47 |
| 4.55 | 0.10 | 1.80 | 0.56 | 0.74 | 0.30 | 0.18 |
| 4.65 | 0.30 | 2.15 | 0.46 | 0.82 | 0.28 | 0.12 |
| 4.75 | 0.79 | 2.16 | 0.43 | 0.94 | 0.26 | 0.25 |
| 4.85 | 1.33 | 1.85 | 0.44 | 1.13 | 0.30 | 0.63 |
| 4.95 | 1.93 | 1.32 | 0.42 | 1.35 | 0.33 | 1.20 |
| 5.05 | 2.32 | 0.80 | 0.43 | 1.49 | 0.42 | 2.16 |
| 5.15 | 2.48 | 0.46 | 0.54 | 1.60 | 0.49 | 3.29 |
| 5.25 | 2.39 | 0.29 | 0.57 | 1.56 | 0.60 | 3.44 |
| 5.35 | 2.09 | 0.24 | 0.66 | 1.34 | 0.72 | 4.16 |
| 5.45 | 1.48 | 0.34 | 0.88 | 1.05 | 0.85 | 3.33 |
| 5.55 | 0.91 | 0.57 | 1.06 | 0.87 | 0.86 | 3.10 |
| 5.65 | 0.49 | 0.94 | 1.02 | 0.81 | 0.98 | 2.62 |
| 5.75 | 0.28 | 1.37 | 1.13 | 0.89 | 1.03 | 1.76 |
| 5.85 | 0.26 | 1.88 | 1.06 | 0.99 | 1.07 | 0.98 |
| 5.95 | 0.40 | 2.19 | 1.08 | 1.06 | 1.15 | 0.48 |

At 1475 K:

| r (Å) | Ti–Ti | Ti–Ge | Ti–Ba | Ge–Ge | Ge–Ba | Ba–Ba |
| --- | --- | --- | --- | --- | --- | --- |
| 2.15 | 0 | 0 | 0 | 0.02 | 0 | 0 |
| 2.25 | 0 | 0.07 | 0 | 0.21 | 0 | 0 |
| 2.35 | 0 | 0.49 | 0 | 0.82 | 0 | 0 |
| 2.45 | 0 | 1.83 | 0 | 1.55 | 0 | 0 |
| 2.55 | 0 | 3.64 | 0 | 2.04 | 0 | 0 |
| 2.65 | 0.04 | 4.86 | 0 | 1.83 | 0 | 0 |
| 2.75 | 0.10 | 4.91 | 0 | 1.50 | 0.06 | 0 |
| 2.85 | 0.27 | 4.19 | 0 | 1.05 | 0.23 | 0 |
| 2.95 | 0.62 | 2.87 | 0 | 0.86 | 0.60 | 0 |
| 3.05 | 1.00 | 2.01 | 0 | 0.80 | 1.23 | 0.06 |
| 3.15 | 1.58 | 1.16 | 0 | 0.82 | 2.03 | 0.21 |
| 3.25 | 1.90 | 0.73 | 0.01 | 0.92 | 2.25 | 1.20 |
| 3.35 | 2.60 | 0.42 | 0.01 | 1.06 | 2.45 | 1.63 |
| 3.45 | 3.01 | 0.24 | 0.02 | 1.05 | 2.29 | 3.34 |
| 3.55 | 3.20 | 0.14 | 0.07 | 1.19 | 2.10 | 5.06 |
| 3.65 | 3.34 | 0.10 | 0.10 | 1.27 | 1.88 | 6.64 |
| 3.75 | 2.80 | 0.06 | 0.21 | 1.33 | 1.58 | 7.89 |
| 3.85 | 2.41 | 0.06 | 0.30 | 1.31 | 1.08 | 7.31 |
| 3.95 | 1.89 | 0.07 | 0.37 | 1.19 | 1.01 | 6.65 |
| 4.05 | 1.23 | 0.15 | 0.43 | 1.01 | 0.68 | 5.88 |
| 4.15 | 0.77 | 0.25 | 0.53 | 0.92 | 0.55 | 3.75 |
| 4.25 | 0.48 | 0.46 | 0.53 | 0.80 | 0.47 | 2.77 |
| 4.35 | 0.28 | 0.75 | 0.65 | 0.77 | 0.41 | 1.66 |
| 4.45 | 0.18 | 1.17 | 0.61 | 0.77 | 0.34 | 0.79 |
| 4.55 | 0.21 | 1.55 | 0.56 | 0.78 | 0.27 | 0.46 |
| 4.65 | 0.50 | 1.78 | 0.52 | 0.88 | 0.29 | 0.36 |
| 4.75 | 0.85 | 1.82 | 0.47 | 0.98 | 0.33 | 0.84 |
| 4.85 | 1.27 | 1.71 | 0.46 | 1.14 | 0.36 | 1.22 |
| 4.95 | 1.78 | 1.36 | 0.45 | 1.27 | 0.35 | 1.37 |
| 5.05 | 2.20 | 0.98 | 0.46 | 1.37 | 0.40 | 1.69 |
| 5.15 | 2.23 | 0.69 | 0.48 | 1.45 | 0.48 | 2.68 |
| 5.25 | 2.21 | 0.51 | 0.64 | 1.44 | 0.61 | 3.05 |
| 5.35 | 1.94 | 0.43 | 0.67 | 1.31 | 0.70 | 3.33 |
| 5.45 | 1.42 | 0.51 | 0.81 | 1.14 | 0.80 | 2.98 |
| 5.55 | 1.04 | 0.69 | 0.93 | 0.99 | 0.90 | 2.69 |
| 5.65 | 0.76 | 0.95 | 1.09 | 0.95 | 0.94 | 2.56 |
| 5.75 | 0.54 | 1.32 | 1.09 | 0.91 | 1.00 | 1.81 |
| 5.85 | 0.48 | 1.62 | 1.01 | 0.93 | 1.07 | 1.50 |
| 5.95 | 0.50 | 1.85 | 1.05 | 0.98 | 1.16 | 0.95 |

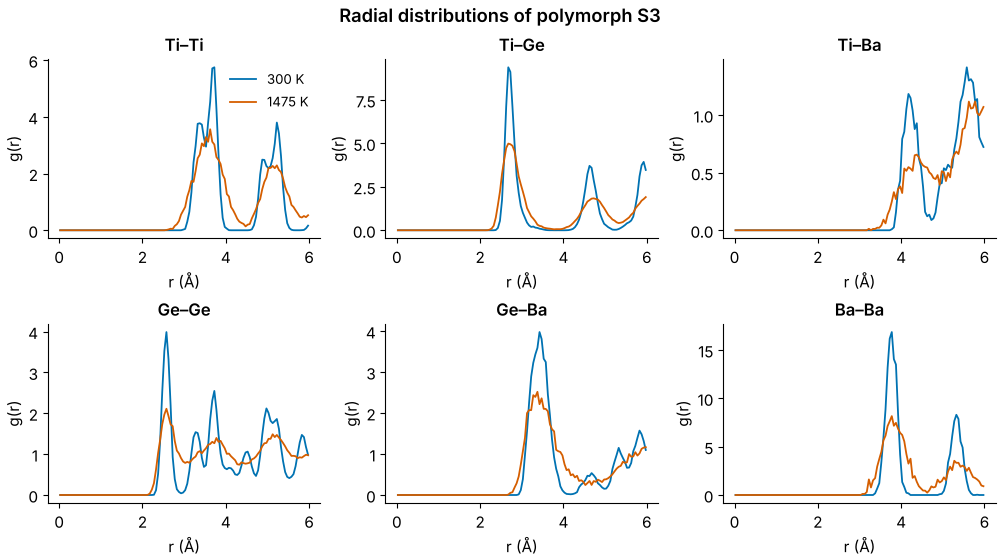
The radial distribution of each pair of elements in polymorph S3, at 300 and 1475 K.

The number of neighbours is the integral of 4πr²ρ g(r) out to the minimum after the first peak, on the finer steps. A peak under 0.8 doesn't count, and a pair is left out unless g(r), smoothed, then falls to under 1 and under 0.6 of the peak within the range gathered.

| T (K) | Pair | Peak (Å) | Height | Minimum (Å) | Of the second round the first | Of the first round the second |
| --- | --- | --- | --- | --- | --- | --- |
| 300 | Ti–Ti | 3.73 | 5.7 | 4.25 | 7.00 | 7.00 |
| 600 | Ti–Ti | 3.73 | 4.5 | 4.40 | 7.00 | 7.00 |
| 900 | Ti–Ti | 3.68 | 4.0 | 4.45 | 7.00 | 7.00 |
| 1175 | Ti–Ti | 3.62 | 3.7 | 4.45 | 6.99 | 6.99 |
| 1475 | Ti–Ti | 3.62 | 3.6 | 4.50 | 7.00 | 7.00 |
| 300 | Ti–Ge | 2.68 | 9.4 | 3.95 | 8.50 | 4.25 |
| 600 | Ti–Ge | 2.73 | 7.5 | 3.90 | 8.50 | 4.25 |
| 900 | Ti–Ge | 2.73 | 6.7 | 3.90 | 8.50 | 4.25 |
| 1175 | Ti–Ge | 2.73 | 5.6 | 3.85 | 8.49 | 4.25 |
| 1475 | Ti–Ge | 2.68 | 5.0 | 3.85 | 8.49 | 4.24 |
| 300 | Ti–Ba | 4.17 | 1.2 | 4.75 | 0.51 | 2.03 |
| 600 | Ti–Ba | 4.17 | 0.9 | 4.80 | 0.53 | 2.11 |
| 300 | Ge–Ge | 2.58 | 4.0 | 2.95 | 2.61 | 2.61 |
| 600 | Ge–Ge | 2.58 | 3.0 | 2.95 | 2.61 | 2.61 |
| 900 | Ge–Ge | 2.58 | 2.5 | 3.00 | 2.66 | 2.66 |
| 1175 | Ge–Ge | 2.58 | 2.3 | 3.05 | 2.76 | 2.76 |
| 1475 | Ge–Ge | 2.58 | 2.1 | 3.10 | 2.96 | 2.96 |
| 300 | Ge–Ba | 3.43 | 4.0 | 4.20 | 1.25 | 10.00 |
| 600 | Ge–Ba | 3.43 | 3.6 | 4.20 | 1.25 | 10.00 |
| 900 | Ge–Ba | 3.38 | 3.2 | 4.25 | 1.25 | 10.01 |
| 1175 | Ge–Ba | 3.43 | 3.0 | 4.80 | 1.41 | 11.27 |
| 1475 | Ge–Ba | 3.38 | 2.5 | 4.60 | 1.33 | 10.62 |
| 300 | Ba–Ba | 3.78 | 16.9 | 4.35 | 4.00 | 4.00 |
| 600 | Ba–Ba | 3.78 | 12.3 | 4.55 | 4.00 | 4.00 |
| 900 | Ba–Ba | 3.78 | 11.8 | 4.60 | 4.00 | 4.00 |
| 1175 | Ba–Ba | 3.73 | 9.2 | 4.65 | 3.99 | 3.99 |
| 1475 | Ba–Ba | 3.78 | 8.2 | 4.60 | 3.97 | 3.97 |

### Vibrational spectra

Each element's spectrum is the power of the Fourier transform of its velocities, in overlapping windows of 4 ps, with the frequencies corrected for the time step. For comparison the 624 harmonic modes of the same box were found at 0 K by finite displacements, up to 9.2 THz, and none is imaginary beyond 0.3i THz. The difference between the two is from expansion and anharmonic motion.

The spectrum of Ti in 1/THz, smoothed by a Gaussian of σ = 0.15 THz, up to 10.4 THz and without the empty rows:

| THz | Harmonic | 300 K | 600 K | 900 K | 1175 K | 1475 K |
| --- | --- | --- | --- | --- | --- | --- |
| 0.12 | 0.006 | 0.000 | 0.000 | 0.000 | 0.000 | 0.000 |
| 0.38 | 0.000 | 0.000 | 0.000 | 0.000 | 0.000 | 0.001 |
| 0.62 | 0.000 | 0.000 | 0.000 | 0.001 | 0.001 | 0.002 |
| 0.88 | 0.000 | 0.002 | 0.002 | 0.002 | 0.004 | 0.006 |
| 1.12 | 0.004 | 0.008 | 0.005 | 0.005 | 0.008 | 0.014 |
| 1.38 | 0.007 | 0.011 | 0.008 | 0.010 | 0.016 | 0.024 |
| 1.62 | 0.011 | 0.012 | 0.013 | 0.017 | 0.025 | 0.034 |
| 1.88 | 0.016 | 0.018 | 0.022 | 0.025 | 0.034 | 0.047 |
| 2.12 | 0.021 | 0.026 | 0.035 | 0.037 | 0.047 | 0.065 |
| 2.38 | 0.030 | 0.037 | 0.049 | 0.051 | 0.063 | 0.084 |
| 2.62 | 0.045 | 0.056 | 0.058 | 0.064 | 0.077 | 0.097 |
| 2.88 | 0.060 | 0.083 | 0.066 | 0.077 | 0.089 | 0.103 |
| 3.12 | 0.079 | 0.094 | 0.073 | 0.085 | 0.097 | 0.111 |
| 3.38 | 0.071 | 0.080 | 0.076 | 0.091 | 0.106 | 0.111 |
| 3.62 | 0.061 | 0.074 | 0.085 | 0.098 | 0.103 | 0.101 |
| 3.88 | 0.080 | 0.092 | 0.095 | 0.090 | 0.090 | 0.097 |
| 4.12 | 0.096 | 0.094 | 0.083 | 0.079 | 0.085 | 0.099 |
| 4.38 | 0.068 | 0.073 | 0.071 | 0.082 | 0.087 | 0.107 |
| 4.62 | 0.049 | 0.062 | 0.077 | 0.089 | 0.097 | 0.116 |
| 4.88 | 0.059 | 0.074 | 0.090 | 0.101 | 0.107 | 0.126 |
| 5.12 | 0.076 | 0.091 | 0.104 | 0.114 | 0.129 | 0.147 |
| 5.38 | 0.114 | 0.100 | 0.110 | 0.131 | 0.168 | 0.170 |
| 5.62 | 0.107 | 0.105 | 0.119 | 0.162 | 0.197 | 0.193 |
| 5.88 | 0.107 | 0.131 | 0.152 | 0.194 | 0.214 | 0.216 |
| 6.12 | 0.173 | 0.168 | 0.190 | 0.229 | 0.235 | 0.233 |
| 6.38 | 0.205 | 0.197 | 0.228 | 0.271 | 0.251 | 0.237 |
| 6.62 | 0.205 | 0.258 | 0.276 | 0.300 | 0.252 | 0.227 |
| 6.88 | 0.305 | 0.324 | 0.298 | 0.291 | 0.247 | 0.211 |
| 7.12 | 0.374 | 0.321 | 0.280 | 0.258 | 0.240 | 0.191 |
| 7.38 | 0.305 | 0.271 | 0.270 | 0.228 | 0.216 | 0.165 |
| 7.62 | 0.255 | 0.259 | 0.262 | 0.198 | 0.173 | 0.135 |
| 7.88 | 0.257 | 0.249 | 0.230 | 0.160 | 0.127 | 0.102 |
| 8.12 | 0.222 | 0.200 | 0.181 | 0.122 | 0.088 | 0.074 |
| 8.38 | 0.184 | 0.156 | 0.125 | 0.084 | 0.060 | 0.055 |
| 8.62 | 0.159 | 0.109 | 0.081 | 0.052 | 0.043 | 0.042 |
| 8.88 | 0.099 | 0.065 | 0.048 | 0.033 | 0.033 | 0.034 |
| 9.12 | 0.055 | 0.033 | 0.025 | 0.024 | 0.026 | 0.029 |
| 9.38 | 0.025 | 0.013 | 0.015 | 0.019 | 0.022 | 0.025 |
| 9.62 | 0.001 | 0.007 | 0.012 | 0.016 | 0.019 | 0.022 |
| 9.88 | 0.000 | 0.006 | 0.010 | 0.013 | 0.016 | 0.019 |
| 10.12 | 0.000 | 0.005 | 0.009 | 0.012 | 0.014 | 0.016 |
| 10.38 | 0.000 | 0.004 | 0.008 | 0.010 | 0.012 | 0.014 |

The spectrum of Ge in 1/THz, smoothed by a Gaussian of σ = 0.15 THz, up to 10.4 THz and without the empty rows:

| THz | Harmonic | 300 K | 600 K | 900 K | 1175 K | 1475 K |
| --- | --- | --- | --- | --- | --- | --- |
| 0.12 | 0.010 | 0.000 | 0.000 | 0.000 | 0.001 | 0.001 |
| 0.38 | 0.001 | 0.000 | 0.001 | 0.001 | 0.003 | 0.004 |
| 0.62 | 0.000 | 0.001 | 0.003 | 0.004 | 0.008 | 0.011 |
| 0.88 | 0.001 | 0.006 | 0.008 | 0.010 | 0.017 | 0.024 |
| 1.12 | 0.010 | 0.021 | 0.020 | 0.022 | 0.032 | 0.045 |
| 1.38 | 0.025 | 0.036 | 0.033 | 0.037 | 0.052 | 0.069 |
| 1.62 | 0.040 | 0.043 | 0.048 | 0.057 | 0.075 | 0.098 |
| 1.88 | 0.052 | 0.060 | 0.077 | 0.082 | 0.104 | 0.132 |
| 2.12 | 0.085 | 0.087 | 0.116 | 0.113 | 0.140 | 0.163 |
| 2.38 | 0.107 | 0.118 | 0.150 | 0.144 | 0.169 | 0.183 |
| 2.62 | 0.151 | 0.157 | 0.162 | 0.168 | 0.180 | 0.194 |
| 2.88 | 0.161 | 0.202 | 0.162 | 0.184 | 0.189 | 0.207 |
| 3.12 | 0.189 | 0.214 | 0.167 | 0.193 | 0.209 | 0.223 |
| 3.38 | 0.165 | 0.188 | 0.182 | 0.211 | 0.232 | 0.221 |
| 3.62 | 0.174 | 0.197 | 0.209 | 0.225 | 0.230 | 0.201 |
| 3.88 | 0.227 | 0.244 | 0.229 | 0.218 | 0.210 | 0.184 |
| 4.12 | 0.267 | 0.265 | 0.218 | 0.204 | 0.183 | 0.172 |
| 4.38 | 0.226 | 0.227 | 0.195 | 0.180 | 0.156 | 0.162 |
| 4.62 | 0.183 | 0.165 | 0.169 | 0.152 | 0.142 | 0.160 |
| 4.88 | 0.141 | 0.128 | 0.137 | 0.152 | 0.139 | 0.156 |
| 5.12 | 0.106 | 0.120 | 0.131 | 0.162 | 0.147 | 0.153 |
| 5.38 | 0.127 | 0.124 | 0.148 | 0.156 | 0.158 | 0.147 |
| 5.62 | 0.135 | 0.132 | 0.164 | 0.156 | 0.153 | 0.134 |
| 5.88 | 0.144 | 0.147 | 0.163 | 0.153 | 0.134 | 0.119 |
| 6.12 | 0.191 | 0.141 | 0.139 | 0.131 | 0.117 | 0.107 |
| 6.38 | 0.155 | 0.111 | 0.118 | 0.114 | 0.110 | 0.096 |
| 6.62 | 0.092 | 0.111 | 0.111 | 0.110 | 0.103 | 0.090 |
| 6.88 | 0.117 | 0.126 | 0.105 | 0.106 | 0.097 | 0.085 |
| 7.12 | 0.126 | 0.113 | 0.096 | 0.096 | 0.093 | 0.077 |
| 7.38 | 0.100 | 0.091 | 0.096 | 0.090 | 0.085 | 0.067 |
| 7.62 | 0.093 | 0.087 | 0.096 | 0.082 | 0.071 | 0.057 |
| 7.88 | 0.091 | 0.089 | 0.089 | 0.066 | 0.055 | 0.045 |
| 8.12 | 0.086 | 0.076 | 0.071 | 0.051 | 0.040 | 0.034 |
| 8.38 | 0.079 | 0.054 | 0.050 | 0.037 | 0.028 | 0.026 |
| 8.62 | 0.055 | 0.037 | 0.037 | 0.025 | 0.021 | 0.021 |
| 8.88 | 0.030 | 0.029 | 0.025 | 0.016 | 0.016 | 0.017 |
| 9.12 | 0.034 | 0.018 | 0.013 | 0.012 | 0.013 | 0.014 |
| 9.38 | 0.016 | 0.007 | 0.008 | 0.009 | 0.010 | 0.012 |
| 9.62 | 0.001 | 0.003 | 0.006 | 0.008 | 0.009 | 0.011 |
| 9.88 | 0.000 | 0.003 | 0.005 | 0.007 | 0.008 | 0.009 |
| 10.12 | 0.000 | 0.002 | 0.004 | 0.006 | 0.007 | 0.008 |
| 10.38 | 0.000 | 0.002 | 0.004 | 0.005 | 0.006 | 0.007 |

The spectrum of Ba in 1/THz, smoothed by a Gaussian of σ = 0.15 THz, up to 10.4 THz and without the empty rows:

| THz | Harmonic | 300 K | 600 K | 900 K | 1175 K | 1475 K |
| --- | --- | --- | --- | --- | --- | --- |
| 0.12 | 0.018 | 0.000 | 0.002 | 0.003 | 0.010 | 0.009 |
| 0.38 | 0.001 | 0.002 | 0.008 | 0.011 | 0.028 | 0.031 |
| 0.62 | 0.000 | 0.007 | 0.023 | 0.035 | 0.072 | 0.081 |
| 0.88 | 0.005 | 0.043 | 0.072 | 0.091 | 0.146 | 0.155 |
| 1.12 | 0.093 | 0.153 | 0.186 | 0.182 | 0.241 | 0.243 |
| 1.38 | 0.263 | 0.296 | 0.330 | 0.278 | 0.320 | 0.308 |
| 1.62 | 0.400 | 0.359 | 0.393 | 0.345 | 0.350 | 0.335 |
| 1.88 | 0.423 | 0.367 | 0.386 | 0.367 | 0.343 | 0.348 |
| 2.12 | 0.455 | 0.362 | 0.378 | 0.351 | 0.322 | 0.357 |
| 2.38 | 0.357 | 0.341 | 0.363 | 0.331 | 0.313 | 0.358 |
| 2.62 | 0.346 | 0.335 | 0.337 | 0.356 | 0.337 | 0.354 |
| 2.88 | 0.301 | 0.365 | 0.315 | 0.374 | 0.342 | 0.317 |
| 3.12 | 0.329 | 0.350 | 0.277 | 0.322 | 0.305 | 0.247 |
| 3.38 | 0.200 | 0.259 | 0.232 | 0.261 | 0.246 | 0.193 |
| 3.62 | 0.185 | 0.214 | 0.194 | 0.200 | 0.172 | 0.156 |
| 3.88 | 0.222 | 0.180 | 0.143 | 0.136 | 0.117 | 0.128 |
| 4.12 | 0.153 | 0.124 | 0.104 | 0.101 | 0.088 | 0.094 |
| 4.38 | 0.090 | 0.091 | 0.081 | 0.070 | 0.060 | 0.062 |
| 4.62 | 0.060 | 0.053 | 0.050 | 0.040 | 0.038 | 0.044 |
| 4.88 | 0.017 | 0.020 | 0.024 | 0.025 | 0.027 | 0.034 |
| 5.12 | 0.008 | 0.010 | 0.014 | 0.019 | 0.021 | 0.027 |
| 5.38 | 0.005 | 0.008 | 0.012 | 0.018 | 0.019 | 0.021 |
| 5.62 | 0.005 | 0.008 | 0.012 | 0.016 | 0.016 | 0.016 |
| 5.88 | 0.007 | 0.009 | 0.013 | 0.013 | 0.011 | 0.014 |
| 6.12 | 0.010 | 0.009 | 0.010 | 0.010 | 0.009 | 0.011 |
| 6.38 | 0.009 | 0.007 | 0.007 | 0.008 | 0.007 | 0.009 |
| 6.62 | 0.004 | 0.006 | 0.006 | 0.007 | 0.006 | 0.007 |
| 6.88 | 0.004 | 0.005 | 0.004 | 0.006 | 0.005 | 0.006 |
| 7.12 | 0.003 | 0.003 | 0.003 | 0.004 | 0.004 | 0.005 |
| 7.38 | 0.002 | 0.002 | 0.002 | 0.003 | 0.003 | 0.004 |
| 7.62 | 0.001 | 0.001 | 0.002 | 0.002 | 0.002 | 0.003 |
| 7.88 | 0.001 | 0.001 | 0.001 | 0.002 | 0.002 | 0.002 |
| 8.12 | 0.000 | 0.001 | 0.001 | 0.002 | 0.002 | 0.002 |
| 8.38 | 0.000 | 0.001 | 0.001 | 0.001 | 0.001 | 0.002 |
| 8.62 | 0.001 | 0.001 | 0.001 | 0.001 | 0.001 | 0.001 |
| 8.88 | 0.000 | 0.001 | 0.001 | 0.001 | 0.001 | 0.001 |
| 9.12 | 0.001 | 0.000 | 0.000 | 0.001 | 0.001 | 0.001 |
| 9.38 | 0.000 | 0.000 | 0.000 | 0.001 | 0.001 | 0.001 |
| 9.62 | 0.000 | 0.000 | 0.000 | 0.000 | 0.000 | 0.001 |
| 9.88 | 0.000 | 0.000 | 0.000 | 0.000 | 0.000 | 0.001 |

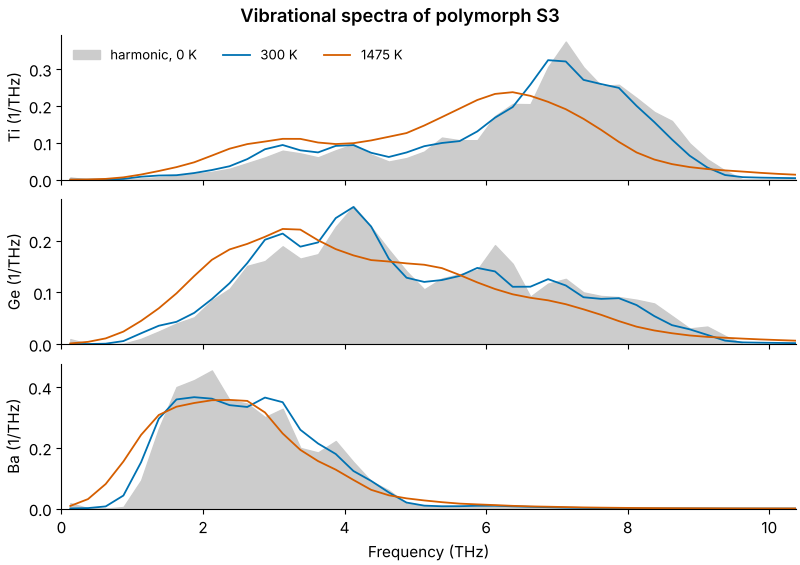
Each element's vibrational spectrum in polymorph S3, from its velocities at 300 and 1475 K, over the harmonic spectrum of the same box at 0 K (grey). Each curve has an area of 1.

Each element's mean frequency is the first moment of its spectrum before smoothing, from 0.2 THz to a quarter above the highest harmonic mode. Broad tails count in it, so it can rise while the peaks fall. The table has it in THz, with the error from the scatter between parts of the run, and its change from the harmonic one.

| Element | Harmonic | 300 K | 600 K | 900 K | 1175 K | 1475 K |
| --- | --- | --- | --- | --- | --- | --- |
| Ti | 6.49 | 6.33 ± 0.03 (−2.6%) | 6.27 ± 0.03 (−3.4%) | 6.06 ± 0.01 (−6.7%) | 5.87 ± 0.02 (−9.6%) | 5.65 ± 0.02 (−13.0%) |
| Ge | 4.95 | 4.79 ± 0.04 (−3.3%) | 4.79 ± 0.04 (−3.2%) | 4.68 ± 0.02 (−5.5%) | 4.50 ± 0.01 (−9.0%) | 4.34 ± 0.02 (−12.4%) |
| Ba | 2.63 | 2.64 ± 0.02 (+0.5%) | 2.55 ± 0.03 (−3.0%) | 2.59 ± 0.02 (−1.3%) | 2.48 ± 0.04 (−5.6%) | 2.48 ± 0.04 (−5.6%) |
